# Simulated properties of Na2Li3In2Cu3Ag2Sn4S2O12, polymorph S8

The nominal charges in Na2Li3In2Cu3Ag2Sn4S2O12 are Na +1, Li +1, In +1, Cu +1, Ag +1, Sn +4, S -2 and O -2. A structure search gave the polymorphs and their orderings their names. “The learned potential” is the interatomic potential of that search. Our DFT code, like VASP, is a plane-wave DFT code. These logs supplement a report on the compound, whose other calculations supply the inputs that aren't derived here.

S8, an ordered state, as relaxed in r²SCAN+rVV10 with no U, in fractional coordinates:
P1; a 9.001, b 9.382, c 10.717, α 90.1, β 92.1, γ 110.8
Na 0.549 0.848 0.668
Na 0.887 0.121 0.403
Na 0.557 0.860 0.175
Na 0.881 0.121 0.904
Li 0.078 0.535 0.422
Li 0.398 0.673 0.921
Li 0.052 0.041 0.155
Li 0.072 0.534 0.920
Li 0.402 0.673 0.422
Li 0.056 0.047 0.655
In 0.812 0.468 0.229
In 0.446 0.155 0.670
In 0.807 0.453 0.728
In 0.446 0.158 0.169
Cu 0.600 0.546 0.839
Cu 0.834 0.753 0.255
Cu 0.847 0.685 0.009
Cu 0.587 0.517 0.594
Cu 0.602 0.547 0.349
Cu 0.833 0.654 0.500
Ag 0.720 0.369 0.965
Ag 0.816 0.751 0.724
Ag 0.586 0.562 0.102
Ag 0.716 0.351 0.459
Sn 0.197 0.748 0.165
Sn 0.210 0.923 0.412
Sn 0.238 0.266 0.915
Sn 0.210 0.420 0.167
Sn 0.195 0.750 0.664
Sn 0.214 0.925 0.912
Sn 0.241 0.267 0.415
Sn 0.214 0.424 0.667
S 0.725 0.186 0.143
S 0.692 0.803 0.920
S 0.723 0.174 0.639
S 0.701 0.806 0.413
O 0.075 0.722 0.996
O 0.068 0.535 0.237
O 0.067 0.867 0.246
O 0.348 0.945 0.578
O 0.335 0.634 0.596
O 0.335 0.812 0.823
O 0.099 0.222 0.255
O 0.107 0.061 0.486
O 0.091 0.360 0.999
O 0.382 0.331 0.585
O 0.371 0.140 0.851
O 0.362 0.471 0.831
O 0.070 0.721 0.497
O 0.064 0.535 0.736
O 0.080 0.880 0.745
O 0.347 0.946 0.080
O 0.338 0.632 0.099
O 0.334 0.812 0.324
O 0.100 0.226 0.753
O 0.103 0.058 0.984
O 0.095 0.359 0.500
O 0.370 0.323 0.085
O 0.369 0.137 0.350
O 0.364 0.469 0.330
Na has 6 S/O at 2.34–3.25 Å; Li has 3 or 4 S/O at 1.88–2.54 Å; In has 2 or 4 S/O at 2.07–2.63 Å; Cu has 1 or 2 S/O at 1.96–2.41 Å; Ag has 1 to 3 S/O at 2.26–2.91 Å; Sn has 6 O at 2.02–2.20 Å; Cu–Ag contacts of 2.47–2.59 Å; Cu–Cu contacts of 2.39–2.49 Å.
By those neighbours, the Na polyhedra share corners and edges with one another and form chains; no two Li share an anion; the In polyhedra share corners with one another and form isolated groups; the Cu polyhedra share corners with one another and form isolated groups; the Ag polyhedra share corners with one another and form isolated groups; the Sn polyhedra share edges with one another and form sheets. All the bonds between cations and anions together form a three-dimensional network.

A calculation below may use another cell or other axes, or relax the structure again.

## Charges and bonding of Na2Li3In2Cu3Ag2Sn4S2O12 in polymorph S8

It is one ordered structure, in space group P1.

Bader's analysis divides space at the surfaces across which the electron density has no gradient, so that each nucleus has a basin. The basins were found in the density of all electrons, rebuilt from the projector-augmented waves, with the weights of Yu and Trinkle in critic2. The smooth valence density was then added up in them, since a grid can't resolve the cusps at the nuclei.

The cell has 60 atoms, and these vectors in Å, which fix the axes x, y and z and all fractional coordinates: a₁ = (9.0010, -0.0148, -0.0126); a₂ = (-3.3118, 8.7783, 0.0020); a₃ = (-0.3760, -0.1699, 10.7086). The density is that of r²SCAN+rVV10 in VASP at 600 eV, on a 2×2×2 mesh of k-points, and is tabulated on a grid of 160×160×180 points.

```
       N       E                     dE             d eps       ncg     rms          rms(c)
DAV:   1    -0.714880939337E+03   -0.71488E+03   -0.15543E+01  9008   0.375E+01    0.112E+01
DAV:   2    -0.713968722673E+03    0.91222E+00   -0.69545E+00  8912   0.345E+01    0.622E+00
DAV:   3    -0.713772584152E+03    0.19614E+00   -0.20430E+00  9192   0.135E+01    0.273E+00
DAV:   4    -0.713806285452E+03   -0.33701E-01   -0.88762E-01  9536   0.699E+00    0.206E+00
DAV:   5    -0.713813069664E+03   -0.67842E-02   -0.21908E-01  8856   0.437E+00    0.159E+00
DAV:   6    -0.713814177229E+03   -0.11076E-02   -0.57902E-02  9264   0.239E+00    0.123E+00
DAV:   7    -0.713815805759E+03   -0.16285E-02   -0.29659E-02  8968   0.131E+00    0.378E-01
DAV:   8    -0.713816053874E+03   -0.24811E-03   -0.14853E-02  8256   0.108E+00    0.231E-01
DAV:   9    -0.713816719648E+03   -0.66577E-03   -0.96467E-03  7768   0.463E-01    0.183E-01
DAV:  10    -0.713817077724E+03   -0.35808E-03   -0.40057E-03  6480   0.228E-01    0.144E-01
DAV:  11    -0.713817093637E+03   -0.15913E-04   -0.69284E-04  6160   0.123E-01    0.108E-01
DAV:  12    -0.713817035156E+03    0.58482E-04   -0.23113E-04  5776   0.133E-01    0.629E-02
DAV:  13    -0.713817007232E+03    0.27924E-04   -0.14765E-04  5088   0.108E-01    0.393E-02
DAV:  14    -0.713817003060E+03    0.41714E-05   -0.54323E-05  4208   0.764E-02
   1 F= -.71381700E+03 E0= -.71381700E+03  d E =-.163547E-48
```

This is critic2's table, with the atoms in order of atomic number. Volumes are in bohr³, each of 0.14818 Å³. The last column has the valence electrons in each basin, and the columns cp, ncp and mult, which label the sites, aren't used. Nor are Pop and Lap, the sums of the whole density and its Laplacian, which the cusps spoil.

```
* Integrated atomic properties
# Integrable properties 1 to 4
# Id   cp   ncp   Name  Z   mult     Volume            Pop             Lap          electrons
  1    1    1      Li   3   --   2.22556358E+01  2.10704238E+00  2.80939254E-02  2.10715291E+00
  2    2    2      Li   3   --   2.15202993E+01  2.11087316E+00 -1.07171115E-01  2.11105853E+00
  3    3    3      Li   3   --   2.43325489E+01  2.10358591E+00 -5.06379538E-02  2.10369478E+00
  4    4    4      Li   3   --   2.22194281E+01  2.10722574E+00  1.77101013E-01  2.10776494E+00
  5    5    5      Li   3   --   2.19715940E+01  2.10973959E+00  1.77048919E-01  2.10981414E+00
  6    6    6      Li   3   --   2.35178225E+01  2.10676903E+00  1.21876115E-02  2.10673683E+00
  7    7    7      O    8   --   9.04656592E+01  9.31035615E+00 -4.75268640E-01  7.32583748E+00
  8    8    8      O    8   --   9.52158691E+01  9.33757440E+00  5.28910715E+00  7.34531488E+00
  9    9    9      O    8   --   9.43788362E+01  9.32498537E+00 -6.01729579E-02  7.32641201E+00
  10   10   10     O    8   --   9.49056856E+01  9.32354537E+00 -4.20634825E-01  7.31103925E+00
  11   11   11     O    8   --   1.00483903E+02  9.34479306E+00 -3.87923664E+00  7.36691224E+00
  12   12   12     O    8   --   1.07483296E+02  9.38001322E+00 -5.78828352E-01  7.35656785E+00
  13   13   13     O    8   --   1.06994435E+02  9.37289838E+00  5.20036516E-02  7.36074586E+00
  14   14   14     O    8   --   1.04304491E+02  9.34244635E+00 -3.12319005E-01  7.35758650E+00
  15   15   15     O    8   --   1.04654872E+02  9.35867173E+00  2.34722078E+00  7.36494901E+00
  16   16   16     O    8   --   8.33867875E+01  9.29241843E+00 -5.05227543E-01  7.28179170E+00
  17   17   17     O    8   --   1.01153801E+02  9.29260449E+00 -6.86359453E-02  7.29266823E+00
  18   18   18     O    8   --   9.18411489E+01  9.29777945E+00  9.78512736E-01  7.31154812E+00
  19   19   19     O    8   --   9.01691552E+01  9.30999681E+00  3.11399615E-02  7.32661671E+00
  20   20   20     O    8   --   9.60476673E+01  9.32258026E+00 -2.38411754E-01  7.34761548E+00
  21   21   21     O    8   --   9.39283625E+01  9.35269827E+00 -1.83782786E-01  7.32097790E+00
  22   22   22     O    8   --   9.64320332E+01  9.29393947E+00 -1.85795990E-01  7.31452304E+00
  23   23   23     O    8   --   9.63212826E+01  9.39761481E+00  3.55815730E-01  7.35289084E+00
  24   24   24     O    8   --   1.07262795E+02  9.34782935E+00 -1.74634821E-01  7.35214318E+00
  25   25   25     O    8   --   1.06719990E+02  9.36142457E+00  5.24314841E-02  7.35748579E+00
  26   26   26     O    8   --   1.05336822E+02  9.35495848E+00  6.40208861E-01  7.36295606E+00
  27   27   27     O    8   --   1.04067673E+02  9.36419434E+00  2.01713869E-01  7.36118263E+00
  28   28   28     O    8   --   8.42107291E+01  9.27450085E+00 -2.61286543E-01  7.28083301E+00
  29   29   29     O    8   --   1.00154218E+02  9.43393703E+00 -5.03700543E-01  7.29433241E+00
  30   30   30     O    8   --   9.16248902E+01  9.30889067E+00 -2.77627681E-02  7.30917271E+00
  31   31   31     Na   11  --   6.05179978E+01  1.01933099E+01  1.61075317E+00  6.13995718E+00
  32   32   32     Na   11  --   6.42407127E+01  1.00432519E+01 -2.98737811E-01  6.13131531E+00
  33   33   33     Na   11  --   6.13076147E+01  1.00496373E+01 -3.59892582E-01  6.13894477E+00
  34   34   34     Na   11  --   6.58371303E+01  1.00926891E+01 -2.76851115E-01  6.12725783E+00
  35   35   35     S    16  --   2.18932501E+02  1.72436153E+01 -2.55444698E-01  6.99190510E+00
  36   36   36     S    16  --   2.03474344E+02  1.67706449E+01 -1.06072023E+00  7.02193611E+00
  37   37   37     S    16  --   2.18052197E+02  1.74509771E+01 -4.56905942E-01  6.98987179E+00
  38   38   38     S    16  --   2.05528720E+02  1.71977443E+01 -7.01112141E-02  7.04652837E+00
  39   39   39     Cu   29  --   8.83723536E+01  2.93318871E+01 -6.55589000E-01  1.06600606E+01
  40   40   40     Cu   29  --   1.06006441E+02  2.79765199E+01 -5.83324668E+00  1.07016148E+01
  41   41   41     Cu   29  --   9.22744733E+01  2.75035023E+01  2.57985983E-01  1.06032598E+01
  42   42   42     Cu   29  --   9.26804306E+01  3.10578414E+01  3.07731169E+00  1.07609080E+01
  43   43   43     Cu   29  --   8.56266964E+01  2.79948282E+01  3.65244657E-01  1.06879105E+01
  44   44   44     Cu   29  --   8.62945766E+01  2.80806214E+01  2.89692736E-02  1.06606630E+01
  45   45   45     Ag   47  --   1.61179370E+02  4.71216496E+01 -2.34286176E+00  1.90977131E+01
  46   46   46     Ag   47  --   1.44271515E+02  4.54481695E+01 -2.48475399E+00  1.88704536E+01
  47   47   47     Ag   47  --   1.20224526E+02  4.58388102E+01 -3.44260608E-01  1.88305318E+01
  48   48   48     Ag   47  --   1.58590600E+02  4.55044254E+01 -8.38185281E-01  1.90892553E+01
  49   49   49     In   49  --   1.20325233E+02  5.89036371E+01  3.13191730E+00  1.21393347E+01
  50   50   50     In   49  --   1.02989288E+02  4.56223772E+01  3.13325184E-01  1.12900833E+01
  51   51   51     In   49  --   1.21837272E+02  4.70164206E+01  2.96402902E+00  1.21132273E+01
  52   52   52     In   49  --   1.03228362E+02  4.56309559E+01  4.01500333E-01  1.12911666E+01
  53   53   53     Sn   50  --   6.68637352E+01  4.58702183E+01  3.42391007E-01  1.15018839E+01
  54   54   54     Sn   50  --   6.83487283E+01  4.62218975E+01  1.06582786E-01  1.14865864E+01
  55   55   55     Sn   50  --   6.67823079E+01  4.59182785E+01  1.48202489E-02  1.14977808E+01
  56   56   56     Sn   50  --   6.83388872E+01  4.62550383E+01 -1.56453834E+00  1.15045641E+01
  57   57   57     Sn   50  --   6.67709291E+01  4.62090823E+01  4.51162974E-01  1.15047796E+01
  58   58   58     Sn   50  --   6.82109774E+01  5.27092105E+01  8.56342912E-01  1.14838377E+01
  59   59   59     Sn   50  --   6.69642886E+01  4.61819913E+01  4.07818666E-01  1.15030088E+01
  60   60   60     Sn   50  --   6.85910732E+01  5.00646470E+01  2.02866536E-01  1.15053344E+01
------------------------------------------------------------------------------------------------
  Sum                            5.70602502E+03  1.27824977E+03 -2.25649499E-11  5.19999999E+02
```

critic2 took 18.8 s, reading the grids included, with 16 threads (AMD EPYC).

The basins hold 520.000 of the cell's 520 valence electrons, and fill 845.55 of its 845.55 Å³. An atom's charge is the valence count that the calculation gives it, less the electrons N in its basin. Its radius is that of a sphere of the basin's volume.

| Site | Atoms | Fractional position | Valence | N | Charge (e) | Volume (Å³) | Radius (Å) |
| --- | --- | --- | --- | --- | --- | --- | --- |
| Na1 | 1 | 0.549 0.848 0.668 | 7 | 6.140 | +0.860 | 8.97 | 1.29 |
| Na2 | 1 | 0.887 0.121 0.403 | 7 | 6.131 | +0.869 | 9.52 | 1.31 |
| Na3 | 1 | 0.557 0.860 0.175 | 7 | 6.139 | +0.861 | 9.08 | 1.29 |
| Na4 | 1 | 0.881 0.121 0.904 | 7 | 6.127 | +0.873 | 9.76 | 1.33 |
| Li1 | 1 | 0.078 0.535 0.422 | 3 | 2.107 | +0.893 | 3.30 | 0.92 |
| Li2 | 1 | 0.398 0.673 0.921 | 3 | 2.111 | +0.889 | 3.19 | 0.91 |
| Li3 | 1 | 0.052 0.042 0.155 | 3 | 2.104 | +0.896 | 3.61 | 0.95 |
| Li4 | 1 | 0.072 0.534 0.920 | 3 | 2.108 | +0.892 | 3.29 | 0.92 |
| Li5 | 1 | 0.402 0.673 0.422 | 3 | 2.110 | +0.890 | 3.26 | 0.92 |
| Li6 | 1 | 0.056 0.047 0.655 | 3 | 2.107 | +0.893 | 3.49 | 0.94 |
| In1 | 1 | 0.812 0.468 0.229 | 13 | 12.139 | +0.861 | 17.83 | 1.62 |
| In2 | 1 | 0.446 0.155 0.670 | 13 | 11.290 | +1.710 | 15.26 | 1.54 |
| In3 | 1 | 0.807 0.453 0.728 | 13 | 12.113 | +0.887 | 18.05 | 1.63 |
| In4 | 1 | 0.446 0.158 0.169 | 13 | 11.291 | +1.709 | 15.30 | 1.54 |
| Cu1 | 1 | 0.600 0.546 0.839 | 11 | 10.660 | +0.340 | 13.10 | 1.46 |
| Cu2 | 1 | 0.834 0.753 0.255 | 11 | 10.702 | +0.298 | 15.71 | 1.55 |
| Cu3 | 1 | 0.847 0.685 0.009 | 11 | 10.603 | +0.397 | 13.67 | 1.48 |
| Cu4 | 1 | 0.587 0.517 0.594 | 11 | 10.761 | +0.239 | 13.73 | 1.49 |
| Cu5 | 1 | 0.602 0.547 0.349 | 11 | 10.688 | +0.312 | 12.69 | 1.45 |
| Cu6 | 1 | 0.833 0.654 0.500 | 11 | 10.661 | +0.339 | 12.79 | 1.45 |
| Ag1 | 1 | 0.720 0.369 0.965 | 19 | 19.098 | -0.098 | 23.88 | 1.79 |
| Ag2 | 1 | 0.816 0.751 0.724 | 19 | 18.870 | +0.130 | 21.38 | 1.72 |
| Ag3 | 1 | 0.586 0.562 0.102 | 19 | 18.831 | +0.169 | 17.82 | 1.62 |
| Ag4 | 1 | 0.716 0.351 0.459 | 19 | 19.089 | -0.089 | 23.50 | 1.78 |
| Sn1 | 1 | 0.197 0.748 0.165 | 14 | 11.502 | +2.498 | 9.91 | 1.33 |
| Sn2 | 1 | 0.210 0.923 0.412 | 14 | 11.487 | +2.513 | 10.13 | 1.34 |
| Sn3 | 1 | 0.238 0.266 0.915 | 14 | 11.498 | +2.502 | 9.90 | 1.33 |
| Sn4 | 1 | 0.210 0.420 0.167 | 14 | 11.505 | +2.495 | 10.13 | 1.34 |
| Sn5 | 1 | 0.195 0.750 0.664 | 14 | 11.505 | +2.495 | 9.89 | 1.33 |
| Sn6 | 1 | 0.214 0.925 0.912 | 14 | 11.484 | +2.516 | 10.11 | 1.34 |
| Sn7 | 1 | 0.241 0.267 0.415 | 14 | 11.503 | +2.497 | 9.92 | 1.33 |
| Sn8 | 1 | 0.214 0.424 0.667 | 14 | 11.505 | +2.495 | 10.16 | 1.34 |
| S1 | 1 | 0.725 0.186 0.143 | 6 | 6.992 | -0.992 | 32.44 | 1.98 |
| S2 | 1 | 0.692 0.803 0.920 | 6 | 7.022 | -1.022 | 30.15 | 1.93 |
| S3 | 1 | 0.723 0.174 0.639 | 6 | 6.990 | -0.990 | 32.31 | 1.98 |
| S4 | 1 | 0.701 0.806 0.413 | 6 | 7.046 | -1.046 | 30.46 | 1.94 |
| O1 | 1 | 0.075 0.722 0.996 | 6 | 7.326 | -1.326 | 13.41 | 1.47 |
| O2 | 1 | 0.068 0.535 0.237 | 6 | 7.345 | -1.345 | 14.11 | 1.50 |
| O3 | 1 | 0.067 0.867 0.246 | 6 | 7.326 | -1.326 | 13.99 | 1.49 |
| O4 | 1 | 0.348 0.945 0.578 | 6 | 7.311 | -1.311 | 14.06 | 1.50 |
| O5 | 1 | 0.335 0.634 0.596 | 6 | 7.367 | -1.367 | 14.89 | 1.53 |
| O6 | 1 | 0.335 0.812 0.823 | 6 | 7.357 | -1.357 | 15.93 | 1.56 |
| O7 | 1 | 0.099 0.222 0.255 | 6 | 7.361 | -1.361 | 15.85 | 1.56 |
| O8 | 1 | 0.107 0.061 0.486 | 6 | 7.358 | -1.358 | 15.46 | 1.55 |
| O9 | 1 | 0.091 0.360 0.999 | 6 | 7.365 | -1.365 | 15.51 | 1.55 |
| O10 | 1 | 0.382 0.331 0.585 | 6 | 7.282 | -1.282 | 12.36 | 1.43 |
| O11 | 1 | 0.371 0.140 0.851 | 6 | 7.293 | -1.293 | 14.99 | 1.53 |
| O12 | 1 | 0.362 0.471 0.831 | 6 | 7.311 | -1.311 | 13.61 | 1.48 |
| O13 | 1 | 0.070 0.721 0.497 | 6 | 7.327 | -1.327 | 13.36 | 1.47 |
| O14 | 1 | 0.064 0.535 0.736 | 6 | 7.348 | -1.348 | 14.23 | 1.50 |
| O15 | 1 | 0.080 0.880 0.745 | 6 | 7.321 | -1.321 | 13.92 | 1.49 |
| O16 | 1 | 0.347 0.946 0.080 | 6 | 7.314 | -1.314 | 14.29 | 1.51 |
| O17 | 1 | 0.338 0.632 0.099 | 6 | 7.353 | -1.353 | 14.27 | 1.50 |
| O18 | 1 | 0.334 0.812 0.324 | 6 | 7.352 | -1.352 | 15.89 | 1.56 |
| O19 | 1 | 0.100 0.226 0.753 | 6 | 7.357 | -1.357 | 15.81 | 1.56 |
| O20 | 1 | 0.103 0.058 0.984 | 6 | 7.363 | -1.363 | 15.61 | 1.55 |
| O21 | 1 | 0.095 0.359 0.500 | 6 | 7.361 | -1.361 | 15.42 | 1.54 |
| O22 | 1 | 0.370 0.323 0.085 | 6 | 7.281 | -1.281 | 12.48 | 1.44 |
| O23 | 1 | 0.369 0.137 0.350 | 6 | 7.294 | -1.294 | 14.84 | 1.52 |
| O24 | 1 | 0.364 0.469 0.330 | 6 | 7.309 | -1.309 | 13.58 | 1.48 |

For an error bar the charges were found again in r²SCAN with lighter settings: 500 eV, a 1×1×1 mesh, a grid of 128×144×150 points and no rVV10.

```
* Integrated atomic properties
# Integrable properties 1 to 4
# Id   cp   ncp   Name  Z   mult     Volume            Pop             Lap          electrons
  1    1    1      Li   3   --   2.25104683E+01  2.10806482E+00  1.79715547E-01  2.10790077E+00
  2    2    2      Li   3   --   2.16466197E+01  2.11266499E+00  4.75705556E-02  2.11081643E+00
  3    3    3      Li   3   --   2.46740550E+01  2.10331360E+00  5.64656692E-02  2.10364489E+00
  4    4    4      Li   3   --   2.24793172E+01  2.10911004E+00 -7.61274206E-02  2.10844370E+00
  5    5    5      Li   3   --   2.20903102E+01  2.10894819E+00  3.34072441E-01  2.10934639E+00
  6    6    6      Li   3   --   2.38192146E+01  2.10676485E+00  1.06147031E-01  2.10682553E+00
  7    7    7      O    8   --   9.00736244E+01  9.27554509E+00 -1.14072756E-02  7.31972163E+00
  8    8    8      O    8   --   9.48414756E+01  9.31677352E+00  1.19319106E+00  7.34029036E+00
  9    9    9      O    8   --   9.42464089E+01  9.34475691E+00 -3.48047187E-01  7.32626119E+00
  10   10   10     O    8   --   9.49781958E+01  9.27774817E+00 -8.28146556E-01  7.31587454E+00
  11   11   11     O    8   --   1.00581702E+02  9.33617554E+00  2.48743189E-01  7.37273371E+00
  12   12   12     O    8   --   1.07251839E+02  9.35098946E+00  1.16573609E-01  7.35713552E+00
  13   13   13     O    8   --   1.06941289E+02  9.35638099E+00 -1.60105916E-01  7.36577106E+00
  14   14   14     O    8   --   1.04318951E+02  9.41166643E+00  1.00922835E+00  7.35971985E+00
  15   15   15     O    8   --   1.04401010E+02  9.39282352E+00  1.27620846E+00  7.36329708E+00
  16   16   16     O    8   --   8.32998288E+01  9.32910985E+00 -1.18554014E-01  7.28302444E+00
  17   17   17     O    8   --   1.00987765E+02  9.25400912E+00  1.20551606E-01  7.29467866E+00
  18   18   18     O    8   --   9.16322951E+01  9.27665066E+00 -2.70093365E-02  7.30802586E+00
  19   19   19     O    8   --   8.97726557E+01  9.31256689E+00  4.99549779E-01  7.32191702E+00
  20   20   20     O    8   --   9.56506352E+01  9.33514126E+00  7.45251179E-01  7.34308398E+00
  21   21   21     O    8   --   9.37636537E+01  9.29287626E+00  9.05685131E-02  7.32186213E+00
  22   22   22     O    8   --   9.65029899E+01  9.34035827E+00 -1.76565794E-01  7.31948657E+00
  23   23   23     O    8   --   9.63280216E+01  9.40386308E+00 -2.92930219E+00  7.35732620E+00
  24   24   24     O    8   --   1.07004557E+02  9.33421862E+00 -7.04082538E-01  7.35265974E+00
  25   25   25     O    8   --   1.06701165E+02  9.38244590E+00 -7.33803556E-01  7.36284329E+00
  26   26   26     O    8   --   1.05424635E+02  9.33880086E+00 -5.51965111E-01  7.36569479E+00
  27   27   27     O    8   --   1.03816974E+02  9.39684148E+00 -4.12830295E-01  7.35986540E+00
  28   28   28     O    8   --   8.42131108E+01  9.24710971E+00 -1.99255959E-01  7.28399187E+00
  29   29   29     O    8   --   1.00040699E+02  9.26007987E+00 -6.46913759E-01  7.29628964E+00
  30   30   30     O    8   --   9.14228840E+01  9.25515050E+00  3.49043679E-01  7.30617217E+00
  31   31   31     Na   11  --   6.06448134E+01  1.02635079E+01  1.61821806E+00  6.13837373E+00
  32   32   32     Na   11  --   6.45355116E+01  9.96028466E+00 -1.36113731E+00  6.13042436E+00
  33   33   33     Na   11  --   6.15266403E+01  1.00850168E+01  6.05174109E-01  6.13779611E+00
  34   34   34     Na   11  --   6.61371091E+01  1.00044596E+01 -2.23435946E-01  6.12617482E+00
  35   35   35     S    16  --   2.18756361E+02  1.67334950E+01 -2.85285669E+00  6.99864380E+00
  36   36   36     S    16  --   2.04030537E+02  1.70100275E+01  8.65694923E-01  7.03740920E+00
  37   37   37     S    16  --   2.18170401E+02  1.69044689E+01 -3.23561329E+00  7.00158419E+00
  38   38   38     S    16  --   2.06333590E+02  1.74488057E+01 -3.04867086E+00  7.06654514E+00
  39   39   39     Cu   29  --   8.78677453E+01  2.79067814E+01  2.39213436E-01  1.06483161E+01
  40   40   40     Cu   29  --   1.06065503E+02  2.75469533E+01 -1.05922636E-01  1.07119093E+01
  41   41   41     Cu   29  --   9.16654169E+01  2.71996829E+01 -2.52732834E-01  1.05953452E+01
  42   42   42     Cu   29  --   9.20798762E+01  2.83703097E+01 -6.81217282E-01  1.07480216E+01
  43   43   43     Cu   29  --   8.52171794E+01  2.77495008E+01  3.85869785E-01  1.06785975E+01
  44   44   44     Cu   29  --   8.57569724E+01  2.80625199E+01 -3.56553619E-01  1.06500952E+01
  45   45   45     Ag   47  --   1.61766264E+02  4.78789232E+01 -5.27941521E-01  1.91040747E+01
  46   46   46     Ag   47  --   1.44745759E+02  4.50336842E+01 -3.70563783E+00  1.88883737E+01
  47   47   47     Ag   47  --   1.19981596E+02  4.78239654E+01  2.84856705E+00  1.88304360E+01
  48   48   48     Ag   47  --   1.59553266E+02  4.57704768E+01  1.41163149E+00  1.91082227E+01
  49   49   49     In   49  --   1.19763467E+02  4.64919463E+01 -1.00991749E+00  1.21157372E+01
  50   50   50     In   49  --   1.02740169E+02  4.54740311E+01  3.88758080E+00  1.12818893E+01
  51   51   51     In   49  --   1.21383084E+02  4.74952684E+01  4.72883102E+00  1.20956178E+01
  52   52   52     In   49  --   1.02922523E+02  4.56707069E+01  2.22033796E+00  1.12825250E+01
  53   53   53     Sn   50  --   6.70490237E+01  4.62095783E+01 -5.17077482E-01  1.14988962E+01
  54   54   54     Sn   50  --   6.87225177E+01  5.56013978E+01  2.11601704E+00  1.14870367E+01
  55   55   55     Sn   50  --   6.69932977E+01  4.57195436E+01 -3.47091454E-01  1.14952311E+01
  56   56   56     Sn   50  --   6.85810257E+01  4.63646742E+01 -1.28114927E-01  1.15042089E+01
  57   57   57     Sn   50  --   6.69969980E+01  4.68786483E+01 -1.02376096E+00  1.15028835E+01
  58   58   58     Sn   50  --   6.85958206E+01  4.59925963E+01  3.09891771E-01  1.14838856E+01
  59   59   59     Sn   50  --   6.71718302E+01  4.58187879E+01  4.11384284E-01  1.15009539E+01
  60   60   60     Sn   50  --   6.88543665E+01  4.70403171E+01 -7.19493354E-01  1.15060873E+01
------------------------------------------------------------------------------------------------
  Sum                            5.70602502E+03  1.26298131E+03  1.21819221E-11  5.20000000E+02
```

critic2 took 13.0 s, reading the grids included, with 16 threads (AMD EPYC).

Then they were found with those settings in the hybrid HSE06.

```
       N       E                     dE             d eps       ncg     rms          rms(c)
DAV:   1    -0.360558140987E+03   -0.36056E+03   -0.63629E+00   992   0.224E+01    0.333E+00
DAV:   2    -0.360706825750E+03   -0.14868E+00   -0.31012E+00  1008   0.135E+01    0.437E+00
DAV:   3    -0.360750281821E+03   -0.43456E-01   -0.48264E-01  1072   0.411E+00    0.380E+00
DAV:   4    -0.360750009075E+03    0.27275E-03   -0.11426E-01   896   0.211E+00    0.233E+00
DAV:   5    -0.360748907115E+03    0.11020E-02   -0.28766E-02   864   0.106E+00    0.189E+00
DAV:   6    -0.360748632542E+03    0.27457E-03   -0.14155E-02   752   0.723E-01    0.126E+00
DAV:   7    -0.360747953454E+03    0.67909E-03   -0.16681E-03   384   0.522E-01    0.966E-01
DAV:   8    -0.360747534201E+03    0.41925E-03   -0.12033E-03   384   0.481E-01    0.717E-01
DAV:   9    -0.360747337224E+03    0.19698E-03   -0.11609E-03   416   0.417E-01    0.543E-01
DAV:  10    -0.360747243777E+03    0.93447E-04   -0.88100E-04   384   0.420E-01    0.398E-01
DAV:  11    -0.360747219038E+03    0.24739E-04   -0.78035E-04   384   0.387E-01    0.297E-01
DAV:  12    -0.360747235569E+03   -0.16531E-04   -0.72090E-04   384   0.384E-01    0.216E-01
DAV:  13    -0.360747271397E+03   -0.35828E-04   -0.64919E-04   336   0.358E-01    0.161E-01
DAV:  14    -0.360747315858E+03   -0.44460E-04   -0.57824E-04   336   0.356E-01
   1 F= -.36074732E+03 E0= -.36074732E+03  d E =-.517041E-30
```

```
* Integrated atomic properties
# Integrable properties 1 to 4
# Id   cp   ncp   Name  Z   mult     Volume            Pop             Lap          electrons
  1    1    1      Li   3   --   2.27356209E+01  2.11125507E+00  1.61295389E-01  2.11098172E+00
  2    2    2      Li   3   --   2.18795667E+01  2.11673921E+00  1.05128285E-02  2.11471231E+00
  3    3    3      Li   3   --   2.50347769E+01  2.10649988E+00  4.38514253E-02  2.10677583E+00
  4    4    4      Li   3   --   2.27072999E+01  2.11236510E+00 -6.51367248E-02  2.11157659E+00
  5    5    5      Li   3   --   2.23238375E+01  2.11273351E+00  3.59078558E-01  2.11295898E+00
  6    6    6      Li   3   --   2.41519787E+01  2.11005428E+00  9.84933317E-02  2.11004358E+00
  7    7    7      O    8   --   9.03541431E+01  9.28185239E+00  1.81568742E-02  7.32549392E+00
  8    8    8      O    8   --   9.50158100E+01  9.32366951E+00  1.18206046E+00  7.34687188E+00
  9    9    9      O    8   --   9.46749790E+01  9.35242716E+00 -3.45020784E-01  7.33338300E+00
  10   10   10     O    8   --   9.50900332E+01  9.28477085E+00 -8.21312232E-01  7.32255010E+00
  11   11   11     O    8   --   1.00725253E+02  9.34132446E+00 -3.95429104E-02  7.37736980E+00
  12   12   12     O    8   --   1.07217972E+02  9.35587600E+00  1.32301362E-01  7.36144328E+00
  13   13   13     O    8   --   1.06965695E+02  9.36106553E+00 -2.41863446E-01  7.37011170E+00
  14   14   14     O    8   --   1.04361266E+02  9.41645640E+00  8.07677980E-01  7.36420721E+00
  15   15   15     O    8   --   1.04482180E+02  9.39834637E+00  1.64078032E-01  7.36843787E+00
  16   16   16     O    8   --   8.38568756E+01  9.33991548E+00  1.89630384E-02  7.29363337E+00
  17   17   17     O    8   --   1.01422177E+02  9.26403013E+00  2.39701596E-01  7.30458326E+00
  18   18   18     O    8   --   9.19926385E+01  9.28410128E+00 -1.57524909E-02  7.31502332E+00
  19   19   19     O    8   --   9.00825523E+01  9.31953081E+00  4.59195323E-01  7.32834969E+00
  20   20   20     O    8   --   9.58198371E+01  9.34257924E+00  7.77757801E-01  7.35020045E+00
  21   21   21     O    8   --   9.40008058E+01  9.30050719E+00  4.59091368E-02  7.32904642E+00
  22   22   22     O    8   --   9.66111851E+01  9.34722725E+00 -1.61078654E-01  7.32601593E+00
  23   23   23     O    8   --   9.63955117E+01  9.40949624E+00 -2.93382178E+00  7.36239442E+00
  24   24   24     O    8   --   1.06973715E+02  9.33908632E+00 -6.50871378E-01  7.35694951E+00
  25   25   25     O    8   --   1.06734373E+02  9.38750114E+00 -7.24660891E-01  7.36758960E+00
  26   26   26     O    8   --   1.05465353E+02  9.34331918E+00 -4.96241800E-01  7.36989862E+00
  27   27   27     O    8   --   1.03915156E+02  9.40224559E+00 -7.40427704E-01  7.36492943E+00
  28   28   28     O    8   --   8.46317737E+01  9.25777865E+00 -1.45823758E-01  7.29440498E+00
  29   29   29     O    8   --   1.00485169E+02  9.27013204E+00 -7.18128058E-01  7.30623381E+00
  30   30   30     O    8   --   9.17924465E+01  9.26259343E+00  2.84470400E-01  7.31319455E+00
  31   31   31     Na   11  --   6.09729983E+01  1.02656949E+01  1.34193162E+00  6.14060691E+00
  32   32   32     Na   11  --   6.49298284E+01  9.96251934E+00 -1.14356790E+00  6.13284868E+00
  33   33   33     Na   11  --   6.19133197E+01  1.00875156E+01 -4.00871879E-01  6.14036265E+00
  34   34   34     Na   11  --   6.65452555E+01  1.00068704E+01 -4.08511950E-02  6.12878036E+00
  35   35   35     S    16  --   2.19261064E+02  1.67306248E+01 -3.06612084E+00  6.99672707E+00
  36   36   36     S    16  --   2.04829906E+02  1.70018826E+01  8.16039058E-01  7.02971776E+00
  37   37   37     S    16  --   2.18491495E+02  1.68993993E+01 -3.11109318E+00  6.99749889E+00
  38   38   38     S    16  --   2.07422785E+02  1.74446932E+01 -2.85091323E+00  7.06289413E+00
  39   39   39     Cu   29  --   8.72750767E+01  2.79148978E+01  3.06154695E-01  1.06573753E+01
  40   40   40     Cu   29  --   1.04355232E+02  2.75394758E+01  8.81508065E-02  1.07047159E+01
  41   41   41     Cu   29  --   9.10534314E+01  2.72149725E+01 -1.94493034E-01  1.06112057E+01
  42   42   42     Cu   29  --   9.09810839E+01  2.83568761E+01 -3.02146297E-01  1.07348915E+01
  43   43   43     Cu   29  --   8.46128174E+01  2.77561195E+01  3.76283513E-01  1.06853596E+01
  44   44   44     Cu   29  --   8.53289311E+01  2.80773048E+01 -4.40228427E-01  1.06651599E+01
  45   45   45     Ag   47  --   1.61086640E+02  4.78672068E+01  6.71400346E-01  1.90932211E+01
  46   46   46     Ag   47  --   1.43698526E+02  4.50144750E+01 -3.35823707E+00  1.88699933E+01
  47   47   47     Ag   47  --   1.19719918E+02  4.78119688E+01  3.43212618E+00  1.88188316E+01
  48   48   48     Ag   47  --   1.58914358E+02  4.57612692E+01  1.69484799E+00  1.90998920E+01
  49   49   49     In   49  --   1.20128860E+02  4.64845034E+01 -1.06951881E+00  1.21082998E+01
  50   50   50     In   49  --   1.01911769E+02  4.54551998E+01  3.68341946E+00  1.12634688E+01
  51   51   51     In   49  --   1.21900861E+02  4.74934396E+01  4.41727810E+00  1.20937684E+01
  52   52   52     In   49  --   1.02101972E+02  4.56525667E+01  2.24366387E+00  1.12648060E+01
  53   53   53     Sn   50  --   6.67873783E+01  4.61980457E+01 -5.03341090E-01  1.14874208E+01
  54   54   54     Sn   50  --   6.83948414E+01  5.55875742E+01  2.12624823E+00  1.14732199E+01
  55   55   55     Sn   50  --   6.67400312E+01  4.57081167E+01 -3.19297485E-01  1.14839729E+01
  56   56   56     Sn   50  --   6.82847707E+01  4.63517060E+01 -1.36531320E-01  1.14912709E+01
  57   57   57     Sn   50  --   6.67252332E+01  4.68669444E+01 -9.34844576E-01  1.14911302E+01
  58   58   58     Sn   50  --   6.82891572E+01  4.59796976E+01  2.93230578E-01  1.14710713E+01
  59   59   59     Sn   50  --   6.69053160E+01  4.58067114E+01  4.05823142E-01  1.14890579E+01
  60   60   60     Sn   50  --   6.85621800E+01  4.70272606E+01 -7.28362161E-01  1.14930659E+01
------------------------------------------------------------------------------------------------
  Sum                            5.70602502E+03  1.26298101E+03 -9.63007452E-12  5.20000000E+02
```

The error bar is the root of the sum of the squares of the two changes in each element's mean. It covers the settings and the choice between these two functionals, and not the choice of how to divide space.

| Element | First run (e) | Lighter settings (e) | HSE06 (e) | ± |
| --- | --- | --- | --- | --- |
| Na | +0.866 | +0.867 | +0.864 | 0.003 |
| Li | +0.892 | +0.892 | +0.889 | 0.003 |
| In | +1.292 | +1.306 | +1.317 | 0.018 |
| Cu | +0.321 | +0.328 | +0.324 | 0.008 |
| Ag | +0.028 | +0.017 | +0.030 | 0.016 |
| Sn | +2.502 | +2.503 | +2.515 | 0.012 |
| S | -1.013 | -1.026 | -1.022 | 0.014 |
| O | -1.333 | -1.333 | -1.340 | 0.006 |

Hirshfeld's rule divides space otherwise. It shares the density at each point among the atoms in proportion to their free, neutral densities, and usually gives smaller charges. Here it was applied to the smooth valence density of the first run.

```
* Integrated atomic properties
# Integrable properties 1 to 4
# Id   cp   ncp   Name  Z   mult     Volume            Pop             Lap          electrons
  1    1    1      Li   3   --   6.63183795E+01  2.89608777E+00  2.15716749E+00  2.87094991E+00
  2    2    2      Li   3   --   6.92218055E+01  2.90882095E+00  2.15818015E+00  2.88488436E+00
  3    3    3      Li   3   --   8.30161997E+01  2.86496058E+00  2.08877499E+00  2.84168538E+00
  4    4    4      Li   3   --   6.71277995E+01  2.89588352E+00  2.14619747E+00  2.87159552E+00
  5    5    5      Li   3   --   7.11215961E+01  2.90378087E+00  2.15187628E+00  2.87954739E+00
  6    6    6      Li   3   --   8.07091308E+01  2.87138921E+00  2.09864330E+00  2.84804938E+00
  7    7    7      O    8   --   5.40702864E+01  8.32819607E+00 -2.39908182E+00  6.33988296E+00
  8    8    8      O    8   --   5.49211482E+01  8.32636485E+00 -2.58430935E+00  6.32941183E+00
  9    9    9      O    8   --   5.55568679E+01  8.34986900E+00 -2.39095112E+00  6.34786838E+00
  10   10   10     O    8   --   5.58321132E+01  8.34746417E+00 -2.52087771E+00  6.32741657E+00
  11   11   11     O    8   --   5.84363098E+01  8.34975068E+00 -2.47025877E+00  6.36973391E+00
  12   12   12     O    8   --   6.08662150E+01  8.40250668E+00 -2.41734452E+00  6.37711097E+00
  13   13   13     O    8   --   6.10310546E+01  8.40057636E+00 -2.40112327E+00  6.38632098E+00
  14   14   14     O    8   --   6.00018566E+01  8.37415698E+00 -2.37877058E+00  6.38746945E+00
  15   15   15     O    8   --   6.07257769E+01  8.38051324E+00 -2.41632105E+00  6.38498233E+00
  16   16   16     O    8   --   5.12280382E+01  8.31982316E+00 -2.47754348E+00  6.30150922E+00
  17   17   17     O    8   --   5.87883093E+01  8.33852844E+00 -2.43766115E+00  6.33071644E+00
  18   18   18     O    8   --   5.48221453E+01  8.32498004E+00 -2.41922832E+00  6.33465855E+00
  19   19   19     O    8   --   5.41022605E+01  8.33009632E+00 -2.41642258E+00  6.34298830E+00
  20   20   20     O    8   --   5.52238744E+01  8.31152413E+00 -2.58097794E+00  6.33208119E+00
  21   21   21     O    8   --   5.60447936E+01  8.39739073E+00 -2.38705061E+00  6.36393977E+00
  22   22   22     O    8   --   5.61443171E+01  8.31413234E+00 -2.52532597E+00  6.32720800E+00
  23   23   23     O    8   --   5.68626997E+01  8.41012304E+00 -2.48240605E+00  6.36345816E+00
  24   24   24     O    8   --   6.08002897E+01  8.36950469E+00 -2.42239156E+00  6.37154792E+00
  25   25   25     O    8   --   6.09960290E+01  8.39048067E+00 -2.39234283E+00  6.38464385E+00
  26   26   26     O    8   --   6.03898469E+01  8.38470254E+00 -2.38553480E+00  6.39078502E+00
  27   27   27     O    8   --   6.05509392E+01  8.38692437E+00 -2.41550338E+00  6.38199571E+00
  28   28   28     O    8   --   5.20046431E+01  8.31618669E+00 -2.48421297E+00  6.31544110E+00
  29   29   29     O    8   --   5.83282785E+01  8.47823075E+00 -2.45014466E+00  6.33079308E+00
  30   30   30     O    8   --   5.48160750E+01  8.33797114E+00 -2.42190563E+00  6.33417072E+00
  31   31   31     Na   11  --   1.17573574E+02  1.08548218E+01  1.34614139E+00  6.79740022E+00
  32   32   32     Na   11  --   1.28458371E+02  1.06924429E+01  1.33510760E+00  6.77790759E+00
  33   33   33     Na   11  --   1.19437409E+02  1.07099202E+01  1.33296932E+00  6.79467056E+00
  34   34   34     Na   11  --   1.32297157E+02  1.07396416E+01  1.33637585E+00  6.77188677E+00
  35   35   35     S    16  --   1.48861354E+02  1.64305789E+01 -7.62977879E-01  6.18023047E+00
  36   36   36     S    16  --   1.40110581E+02  1.59833446E+01 -3.87966432E-01  6.24103918E+00
  37   37   37     S    16  --   1.48757049E+02  1.66371925E+01 -7.60436315E-01  6.17760041E+00
  38   38   38     S    16  --   1.40508121E+02  1.63805935E+01 -3.61935520E-01  6.23263838E+00
  39   39   39     Cu   29  --   9.49380704E+01  2.95495243E+01 -3.04132232E-03  1.08894226E+01
  40   40   40     Cu   29  --   1.04530170E+02  2.81164579E+01 -2.21423933E-01  1.08498825E+01
  41   41   41     Cu   29  --   1.00087283E+02  2.77512644E+01 -3.68046598E-02  1.08623354E+01
  42   42   42     Cu   29  --   9.68846199E+01  3.11653733E+01  7.97680119E-02  1.08760002E+01
  43   43   43     Cu   29  --   9.21115575E+01  2.81906809E+01 -3.89372542E-02  1.08941185E+01
  44   44   44     Cu   29  --   9.42246934E+01  2.82958309E+01 -1.79864099E-03  1.08857363E+01
  45   45   45     Ag   47  --   1.44932195E+02  4.68996419E+01 -7.06442374E-01  1.88671234E+01
  46   46   46     Ag   47  --   1.34713763E+02  4.53788626E+01 -4.33027470E-01  1.87919013E+01
  47   47   47     Ag   47  --   1.21188974E+02  4.58206827E+01 -1.68310534E-01  1.88030149E+01
  48   48   48     Ag   47  --   1.43390862E+02  4.52841883E+01 -7.04831398E-01  1.88587294E+01
  49   49   49     In   49  --   1.49091499E+02  5.95638239E+01  1.69619371E+00  1.28144203E+01
  50   50   50     In   49  --   1.59288346E+02  4.67811508E+01  2.47042691E+00  1.24664298E+01
  51   51   51     In   49  --   1.51482903E+02  4.76924220E+01  1.69660094E+00  1.28045357E+01
  52   52   52     In   49  --   1.60151850E+02  4.67965833E+01  2.48098919E+00  1.24751724E+01
  53   53   53     Sn   50  --   1.30570019E+02  4.77562043E+01  4.56941580E+00  1.34077939E+01
  54   54   54     Sn   50  --   1.38914023E+02  4.81008775E+01  4.59266415E+00  1.33837989E+01
  55   55   55     Sn   50  --   1.32603577E+02  4.78305186E+01  4.67321569E+00  1.34286191E+01
  56   56   56     Sn   50  --   1.34003926E+02  4.81249083E+01  4.53102894E+00  1.33944935E+01
  57   57   57     Sn   50  --   1.30314218E+02  4.80983115E+01  4.58486845E+00  1.34146175E+01
  58   58   58     Sn   50  --   1.39545301E+02  5.45956506E+01  4.58914931E+00  1.33887209E+01
  59   59   59     Sn   50  --   1.32131233E+02  4.80884112E+01  4.65908997E+00  1.34276828E+01
  60   60   60     Sn   50  --   1.34863235E+02  5.19289413E+01  4.49077894E+00  1.33892301E+01
------------------------------------------------------------------------------------------------
  Sum                            5.70602502E+03  1.27824977E+03 -4.65568917E-10  5.19999999E+02
```

critic2 took 43.3 s, reading the grids included, with 16 threads (AMD EPYC).

| Element | Valence | Mean N | Hirshfeld charge (e) | Bader charge (e) |
| --- | --- | --- | --- | --- |
| Na | 7 | 6.785 | +0.215 | +0.866 |
| Li | 3 | 2.866 | +0.134 | +0.892 |
| In | 13 | 12.640 | +0.360 | +1.292 |
| Cu | 11 | 10.876 | +0.124 | +0.321 |
| Ag | 19 | 18.830 | +0.170 | +0.028 |
| Sn | 14 | 13.404 | +0.596 | +2.502 |
| S | 6 | 6.208 | -0.208 | -1.013 |
| O | 6 | 6.352 | -0.352 | -1.333 |

The nominal charges are oxidation states that were assumed with the composition, and not calculated, so they need not be this structure's. Against them the mean Bader charges are Na +0.87 for +1 (87%), Li +0.89 for +1 (89%), In +1.29 for +1 (129%), Cu +0.32 for +1 (32%), Ag +0.03 for +1 (3%), Sn +2.50 for +4 (63%), S -1.01 for -2 (51%) and O -1.33 for -2 (67%).

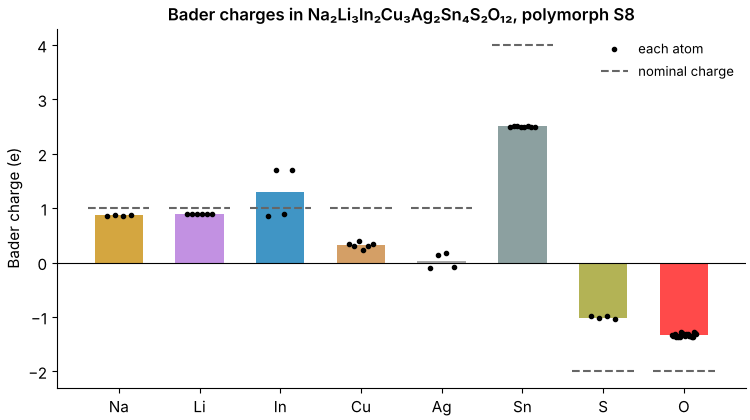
The Bader charge of each atom (dots) and each element's mean (bars), with the assumed nominal charges (dashed).

Neighbours are pairs with no third atom in the sphere that they span, and within 1.2 times either atom's nearest distance, with each distance scaled by the two covalent radii. A contact with under a fifth of the density of the densest one between the same elements is left out, as is one whose line dips twice. Along each pair's straight line the density of all electrons was interpolated, and its least value found. That lies close to the bond critical point of an unbent bond. It is low where closed shells touch, and higher where electrons are shared. Its place divides the distance into two radii.

| Pair | Distance (Å) | In the cell | Least density (e/Å³) | First radius (Å) | Second radius (Å) |
| --- | --- | --- | --- | --- | --- |
| Sn2–O8 | 2.018 | 1 | 0.759 | 1.03 | 0.99 |
| Sn4–O7 | 2.021 | 1 | 0.755 | 1.03 | 0.99 |
| Sn6–O20 | 2.022 | 1 | 0.752 | 1.03 | 0.99 |
| Sn8–O19 | 2.023 | 1 | 0.751 | 1.03 | 0.99 |
| Sn1–O18 | 2.025 | 1 | 0.750 | 1.03 | 0.99 |
| Sn4–O9 | 2.029 | 1 | 0.740 | 1.03 | 0.99 |
| Sn8–O21 | 2.029 | 1 | 0.740 | 1.03 | 0.99 |
| Sn2–O18 | 2.032 | 1 | 0.737 | 1.04 | 1.00 |
| Sn5–O6 | 2.034 | 1 | 0.734 | 1.04 | 1.00 |
| Sn6–O6 | 2.034 | 1 | 0.735 | 1.04 | 1.00 |
| Sn3–O19 | 2.045 | 1 | 0.714 | 1.04 | 1.00 |
| Sn8–O5 | 2.045 | 1 | 0.716 | 1.04 | 1.00 |
| Sn7–O21 | 2.046 | 1 | 0.711 | 1.04 | 1.00 |
| Sn1–O1 | 2.047 | 1 | 0.709 | 1.04 | 1.00 |
| Sn5–O13 | 2.050 | 1 | 0.704 | 1.05 | 1.00 |
| Sn7–O8 | 2.050 | 1 | 0.705 | 1.05 | 1.00 |
| Sn7–O7 | 2.053 | 1 | 0.700 | 1.05 | 1.01 |
| Sn3–O20 | 2.055 | 1 | 0.697 | 1.05 | 1.01 |
| Sn3–O9 | 2.056 | 1 | 0.696 | 1.05 | 1.01 |
| Sn5–O15 | 2.058 | 1 | 0.693 | 1.05 | 1.01 |
| Sn7–O24 | 2.060 | 1 | 0.692 | 1.05 | 1.01 |
| Sn4–O17 | 2.067 | 1 | 0.683 | 1.05 | 1.01 |
| Sn3–O12 | 2.071 | 1 | 0.674 | 1.06 | 1.01 |
| Sn6–O15 | 2.078 | 1 | 0.658 | 1.06 | 1.02 |
| Sn5–O5 | 2.082 | 1 | 0.659 | 1.06 | 1.02 |
| Sn7–O23 | 2.085 | 1 | 0.645 | 1.06 | 1.02 |
| Sn1–O3 | 2.086 | 1 | 0.652 | 1.06 | 1.02 |
| Sn1–O17 | 2.087 | 1 | 0.647 | 1.06 | 1.02 |
| Sn2–O4 | 2.091 | 1 | 0.632 | 1.07 | 1.02 |
| Sn3–O11 | 2.092 | 1 | 0.633 | 1.07 | 1.03 |
| Sn2–O13 | 2.095 | 1 | 0.633 | 1.07 | 1.03 |
| Sn1–O2 | 2.097 | 1 | 0.629 | 1.07 | 1.03 |
| Sn6–O16 | 2.097 | 1 | 0.624 | 1.07 | 1.03 |
| Sn3–O22 | 2.098 | 1 | 0.624 | 1.07 | 1.03 |
| Sn1–O16 | 2.099 | 1 | 0.622 | 1.07 | 1.03 |
| Sn4–O2 | 2.103 | 1 | 0.614 | 1.07 | 1.03 |
| Sn5–O14 | 2.103 | 1 | 0.620 | 1.07 | 1.03 |
| Sn6–O1 | 2.103 | 1 | 0.620 | 1.07 | 1.03 |
| Sn5–O4 | 2.104 | 1 | 0.615 | 1.07 | 1.03 |
| Sn2–O3 | 2.109 | 1 | 0.617 | 1.08 | 1.03 |
| Sn8–O12 | 2.113 | 1 | 0.613 | 1.08 | 1.04 |
| Sn8–O14 | 2.117 | 1 | 0.594 | 1.08 | 1.04 |
| Sn4–O24 | 2.134 | 1 | 0.584 | 1.09 | 1.05 |
| Sn6–O11 | 2.134 | 1 | 0.576 | 1.09 | 1.05 |
| Sn2–O23 | 2.138 | 1 | 0.570 | 1.09 | 1.05 |
| Sn7–O10 | 2.139 | 1 | 0.570 | 1.09 | 1.05 |
| Sn4–O22 | 2.165 | 1 | 0.534 | 1.10 | 1.06 |
| Sn8–O10 | 2.202 | 1 | 0.492 | 1.12 | 1.08 |
| In2–O11 | 2.065 | 1 | 0.651 | 1.07 | 0.99 |
| In4–O23 | 2.070 | 1 | 0.644 | 1.08 | 0.99 |
| In2–O4 | 2.083 | 1 | 0.625 | 1.08 | 1.00 |
| In4–O16 | 2.086 | 1 | 0.619 | 1.08 | 1.00 |
| In4–O22 | 2.096 | 1 | 0.605 | 1.07 | 1.03 |
| In2–O10 | 2.133 | 1 | 0.558 | 1.09 | 1.05 |
| In1–O2 | 2.163 | 1 | 0.515 | 1.10 | 1.06 |
| In3–O14 | 2.163 | 1 | 0.515 | 1.10 | 1.06 |
| Cu3–O1 | 1.959 | 1 | 0.602 | 0.96 | 1.00 |
| Cu2–O3 | 1.993 | 1 | 0.555 | 0.98 | 1.02 |
| Cu6–O13 | 1.996 | 1 | 0.548 | 0.98 | 1.02 |
| Cu1–O12 | 2.001 | 1 | 0.544 | 0.98 | 1.02 |
| Cu5–O24 | 2.007 | 1 | 0.536 | 0.98 | 1.02 |
| Cu4–O10 | 2.041 | 1 | 0.495 | 1.00 | 1.04 |
| Cu2–S4 | 2.258 | 1 | 0.537 | 1.04 | 1.22 |
| Cu3–S2 | 2.260 | 1 | 0.543 | 1.04 | 1.22 |
| Cu6–S4 | 2.333 | 1 | 0.464 | 1.07 | 1.26 |
| Cu5–S4 | 2.363 | 1 | 0.438 | 1.09 | 1.28 |
| Cu1–S2 | 2.412 | 1 | 0.401 | 1.11 | 1.30 |
| In4–S1 | 2.454 | 1 | 0.501 | 1.18 | 1.28 |
| In2–S3 | 2.470 | 1 | 0.487 | 1.19 | 1.28 |
| In3–S3 | 2.615 | 1 | 0.361 | 1.23 | 1.39 |
| In1–S1 | 2.631 | 1 | 0.350 | 1.24 | 1.39 |
| Ag2–S2 | 2.544 | 1 | 0.392 | 1.25 | 1.30 |
| Ag4–S3 | 2.561 | 1 | 0.382 | 1.25 | 1.31 |
| Ag1–S1 | 2.580 | 1 | 0.368 | 1.26 | 1.32 |
| Ag2–O15 | 2.256 | 1 | 0.412 | 1.17 | 1.08 |
| Ag3–O22 | 2.389 | 1 | 0.309 | 1.24 | 1.15 |
| Ag3–O17 | 2.541 | 1 | 0.225 | 1.32 | 1.22 |
| Cu3–Ag3 | 2.473 | 1 | 0.362 | 1.16 | 1.31 |
| Cu1–Ag2 | 2.557 | 1 | 0.308 | 1.20 | 1.36 |
| Cu6–Ag2 | 2.591 | 1 | 0.300 | 1.22 | 1.37 |
| Cu1–Ag1 | 2.636 | 1 | 0.283 | 1.21 | 1.42 |
| Cu5–Ag3 | 2.656 | 1 | 0.260 | 1.25 | 1.41 |
| Cu5–Ag4 | 2.656 | 1 | 0.279 | 1.25 | 1.41 |
| Cu6–Ag4 | 2.688 | 1 | 0.257 | 1.26 | 1.42 |
| Cu4–Ag4 | 2.690 | 1 | 0.250 | 1.26 | 1.43 |
| Cu4–Ag2 | 2.748 | 1 | 0.255 | 1.29 | 1.46 |
| Cu2–Ag3 | 2.792 | 1 | 0.229 | 1.31 | 1.48 |
| Cu3–Ag1 | 2.803 | 1 | 0.208 | 1.32 | 1.49 |
| Cu1–Ag3 | 2.835 | 1 | 0.187 | 1.36 | 1.47 |
| In1–Cu2 | 2.623 | 1 | 0.293 | 1.36 | 1.26 |
| In1–Cu5 | 2.632 | 1 | 0.290 | 1.37 | 1.26 |
| In3–Cu1 | 2.642 | 1 | 0.289 | 1.37 | 1.27 |
| In3–Cu4 | 2.647 | 1 | 0.292 | 1.38 | 1.27 |
| In3–Cu6 | 3.056 | 1 | 0.183 | 1.59 | 1.47 |
| In1–Cu3 | 3.064 | 1 | 0.176 | 1.59 | 1.47 |
| Cu4–Cu6 | 2.393 | 1 | 0.357 | 1.20 | 1.20 |
| Cu5–Cu6 | 2.494 | 1 | 0.291 | 1.25 | 1.25 |
| Cu2–Cu5 | 2.534 | 1 | 0.280 | 1.27 | 1.27 |
| Cu1–Cu4 | 2.632 | 1 | 0.235 | 1.32 | 1.32 |
| Cu4–Cu5 | 2.638 | 1 | 0.231 | 1.32 | 1.32 |
| Cu2–Cu3 | 2.731 | 1 | 0.200 | 1.37 | 1.37 |
| Cu1–Cu3 | 2.766 | 1 | 0.193 | 1.38 | 1.38 |
| Cu2–Cu6 | 2.782 | 1 | 0.188 | 1.39 | 1.39 |
| In3–Ag1 | 2.727 | 1 | 0.329 | 1.34 | 1.39 |
| In1–Ag4 | 2.750 | 1 | 0.313 | 1.35 | 1.40 |
| In3–Ag2 | 2.772 | 1 | 0.272 | 1.36 | 1.41 |
| In1–Ag3 | 2.796 | 1 | 0.279 | 1.37 | 1.43 |
| In1–Ag1 | 2.962 | 1 | 0.189 | 1.45 | 1.51 |
| In3–Ag4 | 3.018 | 1 | 0.175 | 1.48 | 1.54 |
| In2–Ag4 | 3.410 | 1 | 0.104 | 1.71 | 1.71 |
| Li6–O8 | 1.880 | 1 | 0.240 | 0.71 | 1.17 |
| Li6–O19 | 1.887 | 1 | 0.236 | 0.72 | 1.17 |
| Li3–O20 | 1.896 | 1 | 0.231 | 0.72 | 1.18 |
| Li2–O6 | 1.899 | 1 | 0.228 | 0.72 | 1.18 |
| Li4–O9 | 1.899 | 1 | 0.235 | 0.72 | 1.18 |
| Li1–O21 | 1.900 | 1 | 0.234 | 0.72 | 1.18 |
| Li3–O7 | 1.914 | 1 | 0.220 | 0.73 | 1.19 |
| Li6–O15 | 1.915 | 1 | 0.219 | 0.73 | 1.19 |
| Li5–O18 | 1.920 | 1 | 0.214 | 0.73 | 1.19 |
| Li4–O1 | 1.936 | 1 | 0.209 | 0.72 | 1.22 |
| Li1–O13 | 1.944 | 1 | 0.206 | 0.72 | 1.22 |
| Li3–O3 | 1.951 | 1 | 0.199 | 0.72 | 1.23 |
| Li4–O14 | 1.975 | 1 | 0.189 | 0.73 | 1.24 |
| Li1–O2 | 1.981 | 1 | 0.185 | 0.73 | 1.25 |
| Li5–O5 | 1.984 | 1 | 0.181 | 0.73 | 1.25 |
| Li2–O17 | 2.000 | 1 | 0.175 | 0.74 | 1.26 |
| Li2–O12 | 2.039 | 1 | 0.157 | 0.75 | 1.28 |
| Li5–O24 | 2.059 | 1 | 0.149 | 0.76 | 1.30 |
| Ag1–Ag3 | 2.922 | 1 | 0.200 | 1.46 | 1.46 |
| Li2–S2 | 2.494 | 1 | 0.113 | 0.82 | 1.67 |
| Li5–S4 | 2.541 | 1 | 0.104 | 0.84 | 1.70 |
| Na1–O5 | 2.342 | 1 | 0.143 | 1.05 | 1.29 |
| Na2–O8 | 2.393 | 1 | 0.126 | 1.08 | 1.32 |
| Na4–O20 | 2.408 | 1 | 0.121 | 1.08 | 1.32 |
| Na2–O7 | 2.448 | 1 | 0.110 | 1.10 | 1.35 |
| Na3–O17 | 2.449 | 1 | 0.112 | 1.08 | 1.37 |
| Na1–O4 | 2.465 | 1 | 0.106 | 1.08 | 1.38 |
| Na3–O16 | 2.492 | 1 | 0.100 | 1.10 | 1.40 |
| Na4–O19 | 2.515 | 1 | 0.093 | 1.11 | 1.41 |
| Na1–O6 | 2.521 | 1 | 0.093 | 1.11 | 1.41 |
| Na3–O18 | 2.522 | 1 | 0.092 | 1.11 | 1.41 |
| Na4–O9 | 2.540 | 1 | 0.089 | 1.12 | 1.42 |
| Na2–O21 | 2.543 | 1 | 0.089 | 1.12 | 1.42 |
| Li5–Cu5 | 2.623 | 1 | 0.079 | 0.92 | 1.70 |
| Li2–Cu1 | 2.673 | 1 | 0.079 | 0.91 | 1.76 |
| Na1–Sn5 | 2.989 | 1 | 0.070 | 1.20 | 1.79 |
| Na2–Sn7 | 2.990 | 1 | 0.069 | 1.20 | 1.79 |
| Na4–Sn3 | 3.005 | 1 | 0.066 | 1.20 | 1.80 |
| Na3–Sn1 | 3.034 | 1 | 0.064 | 1.21 | 1.82 |
| Na2–S4 | 2.842 | 1 | 0.086 | 1.14 | 1.71 |
| Na4–S2 | 2.873 | 1 | 0.081 | 1.15 | 1.72 |
| Na3–S1 | 2.922 | 1 | 0.072 | 1.17 | 1.75 |
| Na1–S3 | 2.923 | 1 | 0.071 | 1.17 | 1.75 |
| Na3–S4 | 2.943 | 1 | 0.074 | 1.18 | 1.77 |
| Na1–S2 | 3.048 | 1 | 0.062 | 1.19 | 1.86 |
| Na2–S3 | 3.100 | 1 | 0.051 | 1.24 | 1.86 |
| Na4–S1 | 3.128 | 1 | 0.048 | 1.22 | 1.91 |
| Na4–S3 | 3.248 | 1 | 0.037 | 1.27 | 1.98 |
| Na1–Ag2 | 2.897 | 1 | 0.074 | 1.19 | 1.71 |
| Na3–Ag3 | 3.002 | 1 | 0.058 | 1.23 | 1.77 |
| Na2–Ag4 | 3.130 | 1 | 0.046 | 1.25 | 1.88 |
| Na4–Ag1 | 3.224 | 1 | 0.040 | 1.29 | 1.93 |
| Na3–Cu2 | 3.095 | 1 | 0.054 | 1.27 | 1.83 |
| Li2–Ag3 | 2.952 | 1 | 0.056 | 1.00 | 1.95 |
| Li4–Ag1 | 3.050 | 1 | 0.042 | 0.98 | 2.07 |
| Li1–Ag4 | 3.141 | 1 | 0.040 | 1.01 | 2.14 |
| Na2–Na3 | 3.883 | 1 | 0.024 | 1.55 | 2.33 |
| Li1–Li5 | 2.735 | 1 | 0.022 | 1.18 | 1.56 |
| Li2–Li4 | 2.752 | 1 | 0.021 | 1.54 | 1.21 |

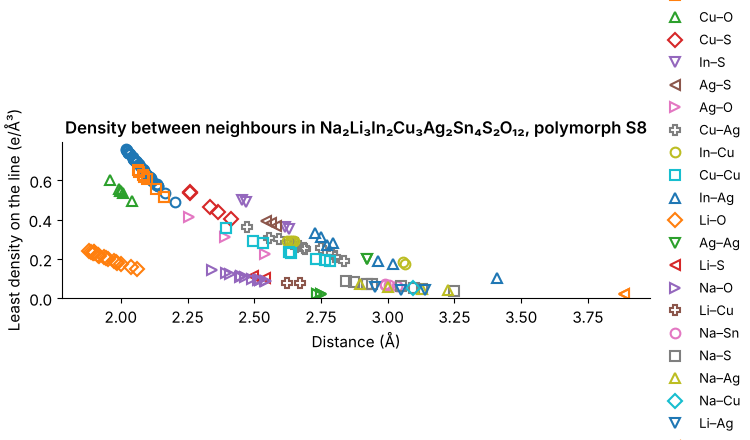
The least electron density on the straight line between each pair of neighbours, against their distance.

This is the density in e/Å³ along the densest contact of each pair of elements, against the share of the way from the first atom to the second.

| Share | Sn–O, 2.02 Å | In–O, 2.07 Å | Cu–O, 1.96 Å | Cu–S, 2.26 Å | In–S, 2.45 Å | Ag–S, 2.54 Å | Ag–O, 2.26 Å | Cu–Ag, 2.47 Å | In–Cu, 2.62 Å | Cu–Cu, 2.39 Å | In–Ag, 2.73 Å | Li–O, 1.88 Å | Ag–Ag, 2.92 Å | Li–S, 2.49 Å | Na–O, 2.34 Å | Li–Cu, 2.67 Å | Na–Sn, 2.99 Å | Na–S, 2.84 Å | Na–Ag, 2.90 Å | Na–Cu, 3.09 Å | Li–Ag, 2.95 Å | Na–Na, 3.88 Å | Li–Li, 2.74 Å |
| --- | --- | --- | --- | --- | --- | --- | --- | --- | --- | --- | --- | --- | --- | --- | --- | --- | --- | --- | --- | --- | --- | --- | --- |
| 0.15 | 33.7 | 30.2 | 39.4 | 29.3 | 23.2 | 18.1 | 22.1 | 23 | 20.9 | 25.2 | 19.8 | 4.54 | 14.7 | 1.83 | 11.1 | 1.42 | 5.27 | 6.26 | 5.88 | 4.66 | 0.956 | 1.84 | 1.28 |
| 0.20 | 22.1 | 19.6 | 19.9 | 12 | 13.1 | 10.7 | 14.1 | 8.34 | 10.5 | 9.55 | 9.15 | 1.81 | 6.97 | 0.581 | 4.5 | 0.423 | 1.62 | 2.05 | 1.88 | 1.38 | 0.261 | 0.412 | 0.36 |
| 0.25 | 12.2 | 11.2 | 8.69 | 4.59 | 5.73 | 5.03 | 7.88 | 3.05 | 4.24 | 3.55 | 3.52 | 0.774 | 2.81 | 0.217 | 1.79 | 0.153 | 0.515 | 0.681 | 0.618 | 0.425 | 0.095 | 0.106 | 0.11 |
| 0.30 | 5.88 | 5.49 | 3.75 | 1.91 | 2.41 | 2.24 | 3.86 | 1.29 | 1.75 | 1.5 | 1.43 | 0.383 | 1.18 | 0.122 | 0.725 | 0.088 | 0.185 | 0.247 | 0.223 | 0.148 | 0.0599 | 0.0386 | 0.044 |
| 0.35 | 2.78 | 2.63 | 1.74 | 0.968 | 1.13 | 1.06 | 1.86 | 0.675 | 0.828 | 0.77 | 0.7 | 0.254 | 0.559 | 0.117 | 0.32 | 0.0796 | 0.0902 | 0.115 | 0.102 | 0.0701 | 0.0558 | 0.0256 | 0.0267 |
| 0.40 | 1.45 | 1.35 | 0.945 | 0.637 | 0.662 | 0.593 | 0.953 | 0.445 | 0.48 | 0.493 | 0.44 | 0.248 | 0.317 | 0.147 | 0.175 | 0.0877 | 0.0704 | 0.086 | 0.0743 | 0.0543 | 0.0612 | 0.0237 | 0.0223 |
| 0.45 | 0.918 | 0.826 | 0.657 | 0.546 | 0.517 | 0.423 | 0.56 | 0.367 | 0.344 | 0.383 | 0.348 | 0.315 | 0.224 | 0.201 | 0.143 | 0.104 | 0.0776 | 0.102 | 0.0832 | 0.0594 | 0.0734 | 0.0242 | 0.022 |
| 0.50 | 0.763 | 0.659 | 0.606 | 0.57 | 0.508 | 0.394 | 0.423 | 0.377 | 0.297 | 0.357 | 0.33 | 0.442 | 0.2 | 0.283 | 0.174 | 0.13 | 0.0985 | 0.146 | 0.116 | 0.0748 | 0.0975 | 0.0247 | 0.0231 |
| 0.55 | 0.808 | 0.686 | 0.703 | 0.669 | 0.578 | 0.446 | 0.433 | 0.469 | 0.302 | 0.385 | 0.368 | 0.651 | 0.229 | 0.405 | 0.258 | 0.171 | 0.135 | 0.222 | 0.181 | 0.103 | 0.147 | 0.0247 | 0.025 |
| 0.60 | 1.01 | 0.865 | 0.953 | 0.82 | 0.708 | 0.563 | 0.56 | 0.711 | 0.364 | 0.499 | 0.493 | 0.989 | 0.327 | 0.578 | 0.412 | 0.247 | 0.202 | 0.344 | 0.308 | 0.15 | 0.25 | 0.0247 | 0.0279 |
| 0.65 | 1.39 | 1.23 | 1.4 | 1.01 | 0.887 | 0.741 | 0.84 | 1.28 | 0.545 | 0.776 | 0.816 | 1.52 | 0.573 | 0.805 | 0.688 | 0.419 | 0.351 | 0.531 | 0.588 | 0.239 | 0.49 | 0.0269 | 0.034 |
| 0.70 | 2.02 | 1.84 | 2.1 | 1.22 | 1.1 | 0.962 | 1.36 | 2.6 | 1.01 | 1.5 | 1.64 | 2.33 | 1.19 | 1.07 | 1.19 | 0.845 | 0.754 | 0.789 | 1.25 | 0.454 | 1.09 | 0.04 | 0.0519 |
| 0.75 | 3 | 2.8 | 3.19 | 1.47 | 1.32 | 1.2 | 2.25 | 5.61 | 2.34 | 3.55 | 3.75 | 3.55 | 2.82 | 1.34 | 2.06 | 2.07 | 2.02 | 1.09 | 2.95 | 1.05 | 2.67 | 0.106 | 0.117 |
| 0.80 | 4.4 | 4.22 | 4.73 | 2.56 | 1.93 | 1.69 | 3.69 | 11.3 | 6.55 | 9.52 | 8.68 | 5.19 | 6.95 | 1.89 | 3.5 | 6.02 | 6.17 | 1.43 | 7.17 | 3.09 | 6.7 | 0.412 | 0.365 |
| 0.85 | 6.18 | 6.03 | 6.67 | 9.73 | 6.54 | 5.44 | 5.7 | 18.7 | 19.3 | 25.1 | 16.4 | 7.24 | 14.6 | 6.03 | 5.59 | 18.4 | 17.3 | 3.22 | 14.8 | 11 | 14.3 | 1.83 | 1.28 |

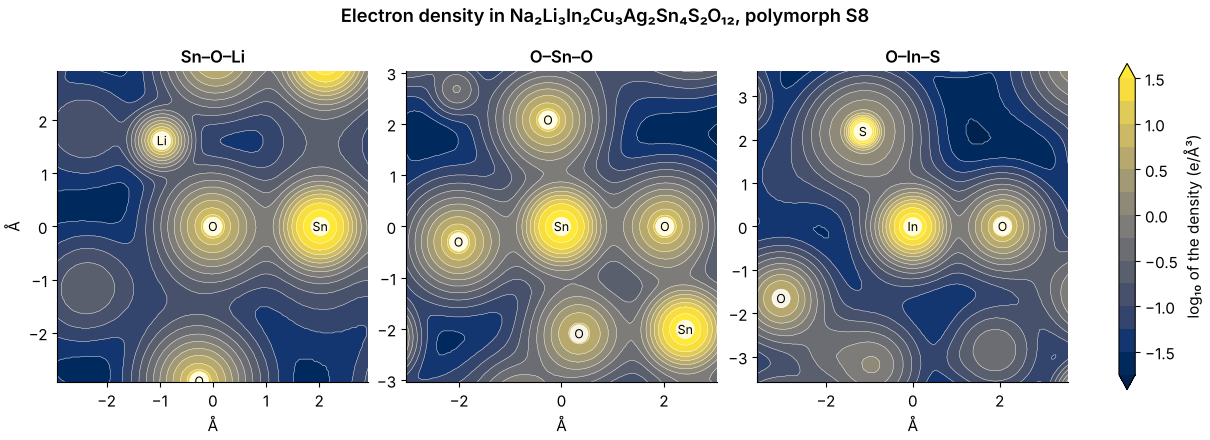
The density of all electrons in planes through Sn–O–Li, O–Sn–O and O–In–S, with contours a quarter of a decade apart. Atoms within 0.35 Å of a plane are labelled.

The electron localisation function, ELF, is near 1 where electrons pair, 0.5 in a uniform gas, and near 0 between closed shells. It was found from the smooth valence orbitals on a grid of 54×56×64 points, so it is only qualitative near a nucleus, and means nothing inside the cores. These are its values along the same lines.

| Share | Sn–O | In–O | Cu–O | Cu–S | In–S | Ag–S | Ag–O | Cu–Ag | In–Cu | Cu–Cu | In–Ag | Li–O | Ag–Ag | Li–S | Na–O | Li–Cu | Na–Sn | Na–S | Na–Ag | Na–Cu | Li–Ag | Na–Na | Li–Li |
| --- | --- | --- | --- | --- | --- | --- | --- | --- | --- | --- | --- | --- | --- | --- | --- | --- | --- | --- | --- | --- | --- | --- | --- |
| 0.25 | 0.04 | 0.04 | 0.05 | 0.11 | 0.10 | 0.58 | 0.62 | 0.17 | 0.16 | 0.16 | 0.17 | 0.47 | 0.53 | 0.09 | 0.32 | 0.00 | 0.27 | 0.32 | 0.32 | 0.27 | 0.02 | 0.06 | 0.13 |
| 0.30 | 0.11 | 0.10 | 0.10 | 0.17 | 0.19 | 0.46 | 0.55 | 0.21 | 0.26 | 0.22 | 0.25 | 0.12 | 0.38 | 0.01 | 0.29 | 0.00 | 0.07 | 0.13 | 0.12 | 0.07 | 0.01 | 0.01 | 0.00 |
| 0.35 | 0.19 | 0.16 | 0.13 | 0.17 | 0.22 | 0.29 | 0.42 | 0.20 | 0.27 | 0.21 | 0.26 | 0.02 | 0.25 | 0.06 | 0.12 | 0.03 | 0.01 | 0.02 | 0.02 | 0.01 | 0.02 | 0.01 | 0.01 |
| 0.40 | 0.24 | 0.18 | 0.12 | 0.18 | 0.21 | 0.17 | 0.25 | 0.18 | 0.24 | 0.21 | 0.25 | 0.10 | 0.18 | 0.33 | 0.03 | 0.06 | 0.02 | 0.02 | 0.02 | 0.03 | 0.04 | 0.03 | 0.01 |
| 0.45 | 0.26 | 0.17 | 0.11 | 0.29 | 0.27 | 0.16 | 0.13 | 0.20 | 0.24 | 0.25 | 0.31 | 0.30 | 0.14 | 0.66 | 0.03 | 0.09 | 0.04 | 0.16 | 0.07 | 0.08 | 0.06 | 0.04 | 0.01 |
| 0.50 | 0.31 | 0.18 | 0.18 | 0.52 | 0.48 | 0.27 | 0.10 | 0.22 | 0.27 | 0.28 | 0.34 | 0.58 | 0.13 | 0.83 | 0.15 | 0.11 | 0.06 | 0.54 | 0.16 | 0.16 | 0.08 | 0.04 | 0.01 |
| 0.55 | 0.45 | 0.33 | 0.43 | 0.72 | 0.70 | 0.49 | 0.18 | 0.22 | 0.26 | 0.25 | 0.28 | 0.80 | 0.16 | 0.86 | 0.46 | 0.12 | 0.09 | 0.77 | 0.22 | 0.19 | 0.12 | 0.04 | 0.01 |
| 0.60 | 0.64 | 0.59 | 0.70 | 0.82 | 0.81 | 0.69 | 0.44 | 0.26 | 0.21 | 0.22 | 0.24 | 0.87 | 0.20 | 0.89 | 0.70 | 0.13 | 0.11 | 0.84 | 0.26 | 0.19 | 0.17 | 0.03 | 0.01 |
| 0.65 | 0.78 | 0.77 | 0.82 | 0.85 | 0.84 | 0.79 | 0.70 | 0.37 | 0.20 | 0.22 | 0.28 | 0.87 | 0.26 | 0.90 | 0.80 | 0.15 | 0.17 | 0.88 | 0.31 | 0.18 | 0.25 | 0.01 | 0.01 |
| 0.70 | 0.82 | 0.82 | 0.85 | 0.83 | 0.83 | 0.80 | 0.82 | 0.49 | 0.23 | 0.22 | 0.40 | 0.87 | 0.39 | 0.89 | 0.85 | 0.19 | 0.23 | 0.89 | 0.42 | 0.19 | 0.38 | 0.01 | 0.01 |
| 0.75 | 0.80 | 0.81 | 0.83 | 0.75 | 0.77 | 0.75 | 0.85 | 0.58 | 0.20 | 0.16 | 0.54 | 0.85 | 0.53 | 0.85 | 0.86 | 0.19 | 0.19 | 0.87 | 0.54 | 0.23 | 0.52 | 0.06 | 0.08 |

| Pair | Mean ELF where the density is least |
| --- | --- |
| Sn–O | 0.29 |
| In–O | 0.20 |
| Cu–O | 0.15 |
| Cu–S | 0.30 |
| In–S | 0.32 |
| Ag–S | 0.23 |
| Ag–O | 0.10 |
| Cu–Ag | 0.20 |
| In–Cu | 0.30 |
| Cu–Cu | 0.22 |
| In–Ag | 0.23 |
| Li–O | 0.02 |
| Ag–Ag | 0.13 |
| Li–S | 0.03 |
| Na–O | 0.02 |
| Li–Cu | 0.03 |
| Na–Sn | 0.02 |
| Na–S | 0.02 |
| Na–Ag | 0.02 |
| Na–Cu | 0.03 |
| Li–Ag | 0.02 |
| Na–Na | 0.03 |
| Li–Li | 0.01 |

Its maxima above 0.6 that lie over 0.45 Å from every nucleus mark bonding pairs, lone pairs, or the closed outer shell of an anion or a cation. One this close to a heavy atom can lie inside its core. In a void with almost no density the function is unreliable. Those over 0.5 Å beyond the nearest atom's covalent radius aren't listed. This is the highest beside each site.

| Nearest site | ELF | Fractional position | Distance (Å) | Next nearest | Its distance (Å) |
| --- | --- | --- | --- | --- | --- |
| S2 | 0.90 | 0.593 0.786 0.938 | 0.88 | Li2 | 1.70 |
| S4 | 0.90 | 0.593 0.786 0.422 | 0.93 | Li5 | 1.67 |
| S3 | 0.90 | 0.759 0.107 0.672 | 0.87 | Na1 | 2.49 |
| S1 | 0.90 | 0.741 0.107 0.172 | 0.86 | Na3 | 2.33 |
| O1 | 0.88 | 0.074 0.661 0.969 | 0.64 | Li4 | 1.30 |
| O4 | 0.88 | 0.407 0.929 0.562 | 0.63 | Na1 | 2.01 |
| O24 | 0.88 | 0.352 0.518 0.359 | 0.60 | Li5 | 1.51 |
| O2 | 0.88 | 0.074 0.536 0.297 | 0.64 | Li1 | 1.35 |
| O3 | 0.88 | 0.074 0.929 0.219 | 0.63 | Li3 | 1.33 |
| O13 | 0.88 | 0.093 0.679 0.469 | 0.59 | Li1 | 1.39 |
| O11 | 0.88 | 0.426 0.143 0.891 | 0.63 | Sn6 | 2.27 |
| O14 | 0.88 | 0.074 0.536 0.797 | 0.66 | Li4 | 1.32 |
| O16 | 0.88 | 0.407 0.929 0.078 | 0.62 | Na3 | 1.96 |
| O23 | 0.88 | 0.426 0.143 0.375 | 0.56 | In4 | 2.22 |
| O12 | 0.88 | 0.352 0.518 0.859 | 0.57 | Li2 | 1.50 |
| O6 | 0.88 | 0.352 0.768 0.859 | 0.62 | Li2 | 1.29 |
| O21 | 0.88 | 0.093 0.411 0.469 | 0.59 | Li1 | 1.32 |
| O18 | 0.88 | 0.352 0.768 0.359 | 0.62 | Li5 | 1.30 |
| O9 | 0.88 | 0.093 0.411 0.969 | 0.58 | Li4 | 1.33 |
| O15 | 0.88 | 0.093 0.946 0.719 | 0.66 | Li6 | 1.29 |
| O19 | 0.88 | 0.111 0.179 0.719 | 0.61 | Li6 | 1.33 |
| O8 | 0.87 | 0.111 0.054 0.547 | 0.65 | Li6 | 1.27 |
| O17 | 0.87 | 0.315 0.625 0.047 | 0.58 | Li2 | 1.55 |
| O7 | 0.87 | 0.111 0.179 0.219 | 0.61 | Li3 | 1.37 |
| O20 | 0.87 | 0.111 0.054 0.047 | 0.67 | Li3 | 1.28 |
| O5 | 0.87 | 0.333 0.625 0.531 | 0.70 | Li5 | 1.35 |
| O22 | 0.87 | 0.426 0.375 0.078 | 0.57 | Ag3 | 1.84 |
| O10 | 0.86 | 0.444 0.375 0.578 | 0.57 | Cu4 | 1.49 |
| Ag2 | 0.63 | 0.796 0.696 0.703 | 0.52 | Cu6 | 2.27 |
| Ag3 | 0.63 | 0.556 0.500 0.109 | 0.55 | O22 | 1.90 |
| Ag4 | 0.62 | 0.704 0.304 0.484 | 0.50 | S3 | 2.10 |
| Ag1 | 0.62 | 0.685 0.321 0.984 | 0.50 | S1 | 2.22 |

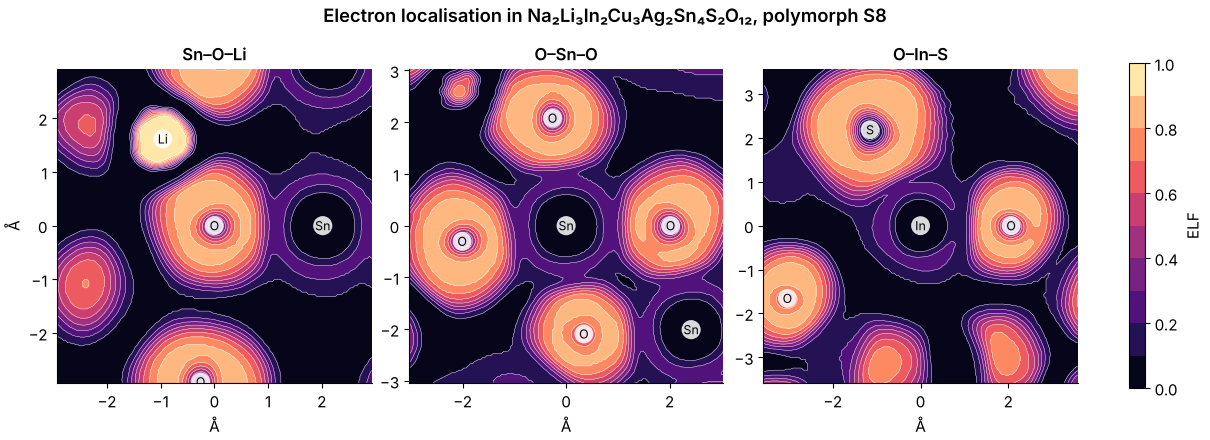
The electron localisation function of the valence electrons in planes through Sn–O–Li, O–Sn–O and O–In–S. Atoms within 0.35 Å of a plane are labelled, and values inside their cores mean nothing. Any specks or ragged edges where the density is low are numerical noise.

VASP averages an electron's electrostatic energy in the smooth density over a small sphere round each nucleus. Between atoms of one element, a lower energy tends to bind the core electrons more tightly. It isn't a core level, which also feels exchange and correlation, and the true shape of the atom's own shells inside its sphere. So calculated core levels can split by more or less. These are VASP's values in eV, with the atoms in order of atomic number.

```
 average (electrostatic) potential at core
       1 -39.9610       2 -39.6202       3 -39.7743       4 -39.9456       5 -39.7041
       6 -39.6107       7-119.8959       8-120.1028       9-119.8128      10-119.8369
      11-119.2869      12-119.1558      13-119.2041      14-119.2414      15-119.1265
      16-120.5103      17-119.9927      18-119.7528      19-119.7926      20-120.0762
      21-119.5716      22-119.8882      23-119.4077      24-119.2425      25-119.2206
      26-119.1607      27-119.1415      28-120.2568      29-120.0080      30-119.7753
      31 -49.1260      32 -49.0716      33 -49.2118      34 -49.1400      35-140.1004
      36-139.4584      37-140.1101      38-139.4797      39 -59.5746      40 -59.5753
      41 -59.3547      42 -59.5803      43 -59.6923      44 -59.5282      45 -95.0336
      46 -94.9059      47 -94.8578      48 -95.0625      49 -79.3736      50 -79.8445
      51 -79.3973      52 -79.7664      53 -81.6855      54 -81.6173      55 -81.5163
      56 -81.6597      57 -81.5959      58 -81.5646      59 -81.5716      60 -81.6502
```

| Site | Energy at the core (eV) | Below the element's mean (eV) | Madelung potential of the Bader charges (V) | Of the nominal charges (V) |
| --- | --- | --- | --- | --- |
| Na1 | -49.126 | -0.01 | -9.15 | -13.73 |
| Na2 | -49.072 | -0.07 | -9.98 | -14.98 |
| Na3 | -49.212 | +0.07 | -8.99 | -14.00 |
| Na4 | -49.140 | 0.00 | -9.81 | -14.99 |
| Li1 | -39.961 | +0.19 | -11.47 | -12.40 |
| Li2 | -39.620 | -0.15 | -12.65 | -16.05 |
| Li3 | -39.774 | 0.00 | -12.62 | -18.38 |
| Li4 | -39.946 | +0.18 | -11.51 | -12.71 |
| Li5 | -39.704 | -0.07 | -12.41 | -15.48 |
| Li6 | -39.611 | -0.16 | -13.11 | -18.84 |
| In1 | -79.374 | -0.22 | -6.51 | -2.97 |
| In2 | -79.844 | +0.25 | -16.45 | -18.49 |
| In3 | -79.397 | -0.20 | -6.68 | -3.12 |
| In4 | -79.766 | +0.17 | -16.66 | -18.95 |
| Cu1 | -59.575 | +0.02 | -3.57 | -3.27 |
| Cu2 | -59.575 | +0.02 | -3.80 | -5.84 |
| Cu3 | -59.355 | -0.20 | -5.03 | -4.94 |
| Cu4 | -59.580 | +0.03 | -1.83 | -1.45 |
| Cu5 | -59.692 | +0.14 | -3.17 | -2.59 |
| Cu6 | -59.528 | -0.02 | -4.05 | -2.49 |
| Ag1 | -95.034 | +0.07 | +1.25 | -4.27 |
| Ag2 | -94.906 | -0.06 | -1.87 | -4.21 |
| Ag3 | -94.858 | -0.11 | -1.55 | -2.60 |
| Ag4 | -95.062 | +0.10 | +1.16 | -4.07 |
| Sn1 | -81.686 | +0.08 | -25.34 | -39.72 |
| Sn2 | -81.617 | +0.01 | -25.88 | -42.14 |
| Sn3 | -81.516 | -0.09 | -25.58 | -41.39 |
| Sn4 | -81.660 | +0.05 | -25.77 | -39.81 |
| Sn5 | -81.596 | -0.01 | -25.42 | -39.61 |
| Sn6 | -81.565 | -0.04 | -25.93 | -42.45 |
| Sn7 | -81.572 | -0.04 | -25.47 | -41.00 |
| Sn8 | -81.650 | +0.04 | -25.63 | -39.46 |
| S1 | -140.100 | +0.31 | +7.75 | +11.21 |
| S2 | -139.458 | -0.33 | +7.25 | +16.23 |
| S3 | -140.110 | +0.32 | +7.74 | +11.29 |
| S4 | -139.480 | -0.31 | +7.64 | +16.95 |
| O1 | -119.896 | +0.25 | +16.31 | +27.25 |
| O2 | -120.103 | +0.46 | +16.63 | +26.50 |
| O3 | -119.813 | +0.17 | +15.77 | +24.95 |
| O4 | -119.837 | +0.19 | +16.22 | +19.07 |
| O5 | -119.287 | -0.36 | +16.37 | +25.20 |
| O6 | -119.156 | -0.49 | +16.32 | +22.11 |
| O7 | -119.204 | -0.44 | +16.20 | +22.13 |
| O8 | -119.241 | -0.40 | +16.27 | +22.09 |
| O9 | -119.126 | -0.52 | +16.17 | +23.91 |
| O10 | -120.510 | +0.87 | +15.88 | +24.11 |
| O11 | -119.993 | +0.35 | +16.24 | +19.70 |
| O12 | -119.753 | +0.11 | +15.58 | +26.20 |
| O13 | -119.793 | +0.15 | +16.12 | +27.61 |
| O14 | -120.076 | +0.43 | +16.62 | +26.56 |
| O15 | -119.572 | -0.07 | +15.46 | +24.42 |
| O16 | -119.888 | +0.24 | +16.33 | +18.98 |
| O17 | -119.408 | -0.24 | +15.80 | +24.66 |
| O18 | -119.243 | -0.40 | +16.33 | +22.30 |
| O19 | -119.221 | -0.42 | +16.17 | +22.18 |
| O20 | -119.161 | -0.48 | +16.32 | +21.85 |
| O21 | -119.141 | -0.50 | +16.17 | +24.23 |
| O22 | -120.257 | +0.61 | +15.84 | +23.11 |
| O23 | -120.008 | +0.36 | +16.19 | +19.87 |
| O24 | -119.775 | +0.13 | +15.45 | +26.32 |

The Madelung potentials are Ewald sums over point charges at the other nuclei. A higher one binds electrons more tightly, but it leaves out the atom's own charge and the shapes of its neighbours, so it need not follow small shifts. Their energy, E = ½ Σ qV, is -10.28 eV per atom with the Bader charges and -23.13 with the nominal ones.

## Thermal expansion and heat capacity of polymorph S8

The phonons here are calculated in the learned interatomic potential that was used for the structure search.

A harmonic crystal doesn't expand. A real one does because its frequencies change with strain, so that straining it can lower the phonons' free energy at the cost of some elastic energy. Two routes are taken. The first expands to first order about the static structure, which gives every direction. The second finds the least of the free energy over several volumes, which also gives the bulk modulus against temperature, but it keeps the static shape of the cell at each volume. Neither includes the change of frequency that the phonons' own amplitudes bring.

### Polymorph S8

The structure (P1, 60 atoms) was taken from DFT and relaxed again in the learned potential, since phonons need a structure at rest in the forces that are used. Its volume went from 14.092 to 14.024 Å³ per atom, a change of −0.5%, and the furthest that an atom moved within the cell was 0.130 Å. The conventional cell is then a = 9.019, b = 9.337 and c = 10.691 Å, with α = 90.1°, β = 91.9° and γ = 110.7°.

The force constants come from moving each of the 60 atoms of the primitive cell by ±0.02 Å along three axes, in a supercell of 2880 atoms whose shortest repeat is 36.3 Å. On a mesh of 8×6×6 wave vectors, which avoids Γ, the frequencies reach 20.54 THz and average 9.12 THz. The lowest is 0.25 THz, so none is imaginary.

The mesh's modes are spread as follows, per atom of the crystal. Each mode is divided among the elements by their shares of its kinetic energy.

| Frequency (THz) | All | Li | O | Na | S | Cu | Ag | In | Sn |
| --- | --- | --- | --- | --- | --- | --- | --- | --- | --- |
| 0.00 to 0.68 | 0.0031 | 0.0000 | 0.0004 | 0.0001 | 0.0001 | 0.0005 | 0.0006 | 0.0005 | 0.0009 |
| 0.68 to 1.37 | 0.0720 | 0.0003 | 0.0027 | 0.0013 | 0.0031 | 0.0189 | 0.0288 | 0.0104 | 0.0066 |
| 1.37 to 2.05 | 0.1265 | 0.0005 | 0.0056 | 0.0031 | 0.0046 | 0.0340 | 0.0495 | 0.0143 | 0.0150 |
| 2.05 to 2.74 | 0.1471 | 0.0011 | 0.0102 | 0.0167 | 0.0057 | 0.0277 | 0.0281 | 0.0279 | 0.0296 |
| 2.74 to 3.42 | 0.2282 | 0.0016 | 0.0138 | 0.0465 | 0.0098 | 0.0470 | 0.0292 | 0.0357 | 0.0447 |
| 3.42 to 4.11 | 0.1822 | 0.0014 | 0.0131 | 0.0186 | 0.0087 | 0.0435 | 0.0203 | 0.0349 | 0.0416 |
| 4.11 to 4.79 | 0.1784 | 0.0025 | 0.0128 | 0.0227 | 0.0122 | 0.0417 | 0.0142 | 0.0292 | 0.0431 |
| 4.79 to 5.48 | 0.1137 | 0.0046 | 0.0093 | 0.0217 | 0.0125 | 0.0229 | 0.0071 | 0.0089 | 0.0267 |
| 5.48 to 6.16 | 0.1394 | 0.0117 | 0.0145 | 0.0211 | 0.0279 | 0.0205 | 0.0128 | 0.0090 | 0.0218 |
| 6.16 to 6.85 | 0.1487 | 0.0137 | 0.0278 | 0.0296 | 0.0236 | 0.0170 | 0.0049 | 0.0041 | 0.0281 |
| 6.85 to 7.53 | 0.1160 | 0.0118 | 0.0321 | 0.0128 | 0.0118 | 0.0073 | 0.0012 | 0.0023 | 0.0366 |
| 7.53 to 8.22 | 0.1041 | 0.0087 | 0.0384 | 0.0023 | 0.0251 | 0.0029 | 0.0018 | 0.0046 | 0.0204 |
| 8.22 to 8.90 | 0.0936 | 0.0173 | 0.0438 | 0.0016 | 0.0103 | 0.0031 | 0.0004 | 0.0024 | 0.0148 |
| 8.90 to 9.58 | 0.0851 | 0.0115 | 0.0283 | 0.0003 | 0.0280 | 0.0066 | 0.0007 | 0.0032 | 0.0064 |
| 9.58 to 10.27 | 0.0962 | 0.0127 | 0.0537 | 0.0003 | 0.0137 | 0.0009 | 0.0002 | 0.0069 | 0.0077 |
| 10.27 to 10.95 | 0.0678 | 0.0135 | 0.0436 | 0.0003 | 0.0011 | 0.0017 | 0.0001 | 0.0012 | 0.0064 |
| 10.95 to 11.64 | 0.0422 | 0.0133 | 0.0238 | 0.0001 | 0.0004 | 0.0009 | 0.0001 | 0.0003 | 0.0033 |
| 11.64 to 12.32 | 0.0558 | 0.0154 | 0.0365 | 0.0001 | 0.0003 | 0.0007 | 0.0000 | 0.0004 | 0.0024 |
| 12.32 to 13.01 | 0.0667 | 0.0141 | 0.0492 | 0.0001 | 0.0001 | 0.0004 | 0.0000 | 0.0003 | 0.0024 |
| 13.01 to 13.69 | 0.1001 | 0.0278 | 0.0684 | 0.0001 | 0.0001 | 0.0002 | 0.0000 | 0.0003 | 0.0032 |
| 13.69 to 14.38 | 0.1288 | 0.0414 | 0.0807 | 0.0001 | 0.0002 | 0.0003 | 0.0000 | 0.0003 | 0.0058 |
| 14.38 to 15.06 | 0.0963 | 0.0212 | 0.0690 | 0.0001 | 0.0001 | 0.0002 | 0.0000 | 0.0002 | 0.0054 |
| 15.06 to 15.75 | 0.0877 | 0.0120 | 0.0708 | 0.0000 | 0.0001 | 0.0003 | 0.0000 | 0.0003 | 0.0042 |
| 15.75 to 16.43 | 0.0997 | 0.0122 | 0.0819 | 0.0000 | 0.0001 | 0.0003 | 0.0000 | 0.0004 | 0.0047 |
| 16.43 to 17.12 | 0.0991 | 0.0112 | 0.0817 | 0.0001 | 0.0001 | 0.0001 | 0.0000 | 0.0005 | 0.0054 |
| 17.12 to 17.80 | 0.0554 | 0.0036 | 0.0483 | 0.0000 | 0.0001 | 0.0000 | 0.0000 | 0.0003 | 0.0031 |
| 17.80 to 18.48 | 0.0669 | 0.0025 | 0.0594 | 0.0000 | 0.0001 | 0.0001 | 0.0000 | 0.0002 | 0.0046 |
| 18.48 to 19.17 | 0.0557 | 0.0022 | 0.0511 | 0.0000 | 0.0000 | 0.0001 | 0.0000 | 0.0001 | 0.0021 |
| 19.17 to 19.85 | 0.0771 | 0.0052 | 0.0696 | 0.0000 | 0.0000 | 0.0001 | 0.0000 | 0.0003 | 0.0018 |
| 19.85 to 20.54 | 0.0666 | 0.0051 | 0.0593 | 0.0001 | 0.0000 | 0.0002 | 0.0000 | 0.0008 | 0.0012 |

#### Heat capacity and entropy

With x = hν/kT, a mode adds k·x²eˣ/(eˣ − 1)² to the heat capacity, k[x/(eˣ − 1) − ln(1 − e⁻ˣ)] to the entropy, and hν/2 + kT ln(1 − e⁻ˣ) to the free energy. These are averaged over the mesh, and given per atom. The mean square frequency is 115.00 THz², which corresponds to a Debye temperature of (h/k)·√(5⟨ν²⟩/3) = 664 K.

| T (K) | Free energy (meV) | Energy (meV) | Entropy (k) | Cv (k) | Cv (J/(g K)) |
| --- | --- | --- | --- | --- | --- |
| 0 | 56.56 | 56.56 | 0.0000 | 0.0000 | 0.0000 |
| 30 | 56.49 | 56.77 | 0.1080 | 0.2450 | 0.0426 |
| 40 | 56.35 | 57.04 | 0.1997 | 0.4007 | 0.0697 |
| 50 | 56.14 | 57.46 | 0.3058 | 0.5556 | 0.0967 |
| 75 | 55.17 | 59.04 | 0.5992 | 0.9053 | 0.1575 |
| 100 | 53.55 | 61.32 | 0.9012 | 1.1999 | 0.2087 |
| 125 | 51.29 | 64.18 | 1.1968 | 1.4528 | 0.2527 |
| 150 | 48.40 | 67.55 | 1.4815 | 1.6715 | 0.2908 |
| 200 | 40.86 | 75.54 | 2.0125 | 2.0179 | 0.3511 |
| 250 | 31.14 | 84.80 | 2.4908 | 2.2635 | 0.3938 |
| 300 | 19.46 | 94.94 | 2.9196 | 2.4359 | 0.4238 |
| 350 | 6.04 | 105.71 | 3.3048 | 2.5581 | 0.4450 |
| 400 | −8.96 | 116.94 | 3.6525 | 2.6465 | 0.4604 |
| 450 | −25.39 | 128.49 | 3.9682 | 2.7119 | 0.4718 |
| 500 | −43.12 | 140.28 | 4.2565 | 2.7612 | 0.4804 |
| 600 | −82.05 | 164.39 | 4.7665 | 2.8290 | 0.4922 |
| 700 | −125.06 | 188.97 | 5.2060 | 2.8720 | 0.4996 |
| 800 | −171.62 | 213.85 | 5.5915 | 2.9008 | 0.5047 |
| 900 | −221.31 | 238.94 | 5.9344 | 2.9209 | 0.5082 |
| 1000 | −273.80 | 264.18 | 6.2430 | 2.9355 | 0.5107 |

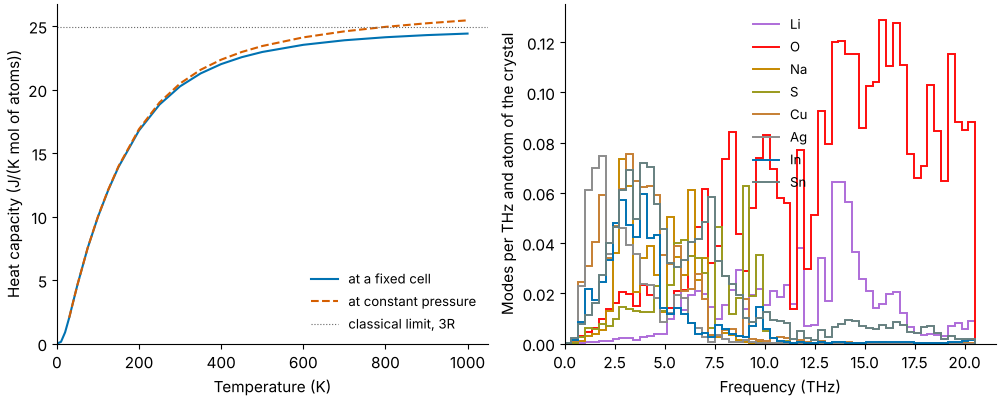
The lattice's heat capacity in S8 (left), and the density of the phonons from which it comes, divided among the elements by their shares of each mode's kinetic energy (right).

#### Stiffness

The cell was strained by ±0.6% in each of the six Voigt directions, with shears as engineering strains, and its atoms were relaxed each time. x, y and z are the Cartesian axes in which the conventional cell's unit vectors are a = (1.000, 0.000, 0.000), b = (−0.354, 0.935, 0.000), c = (−0.034, −0.016, 0.999). Stresses are in GPa, and positive in tension.

| Strain | xx | yy | zz | yz | xz | xy | Energy (meV/atom) | Largest shift (Å) |
| --- | --- | --- | --- | --- | --- | --- | --- | --- |
| +xx | 0.577 | 0.280 | 0.222 | −0.016 | 0.012 | 0.060 | 0.153 | 0.021 |
| −xx | −0.614 | −0.295 | −0.239 | 0.016 | −0.011 | −0.062 | 0.158 | 0.020 |
| +yy | 0.280 | 0.883 | 0.367 | −0.002 | 0.002 | −0.110 | 0.233 | 0.016 |
| −yy | −0.293 | −0.904 | −0.381 | 0.002 | −0.002 | 0.112 | 0.237 | 0.016 |
| +zz | 0.223 | 0.368 | 0.949 | −0.032 | −0.043 | −0.061 | 0.251 | 0.048 |
| −zz | −0.236 | −0.381 | −0.986 | 0.033 | 0.044 | 0.066 | 0.257 | 0.036 |
| +yz | −0.017 | −0.002 | −0.034 | 0.257 | −0.047 | −0.009 | 0.068 | 0.013 |
| −yz | 0.015 | 0.001 | 0.029 | −0.258 | 0.047 | 0.008 | 0.068 | 0.012 |
| +xz | 0.010 | 0.001 | −0.044 | −0.048 | 0.162 | −0.011 | 0.042 | 0.013 |
| −xz | −0.015 | −0.004 | 0.042 | 0.047 | −0.160 | 0.011 | 0.042 | 0.014 |
| +xy | 0.061 | −0.113 | −0.064 | −0.010 | −0.011 | 0.232 | 0.061 | 0.010 |
| −xy | −0.061 | 0.110 | 0.062 | 0.008 | 0.011 | −0.234 | 0.061 | 0.010 |

Each column of the stiffness is the difference between two such stresses over 0.012. So C₁₁ = (0.577 − (−0.614))/0.012 = 99.2 GPa. Making the matrix symmetric and giving it the relaxed structure's symmetry changes no entry by more than 0.1 GPa.

| C (GPa) | xx | yy | zz | yz | xz | xy |
| --- | --- | --- | --- | --- | --- | --- |
| xx | 99.2 | 47.8 | 38.3 | −2.7 | 2.0 | 10.2 |
| yy | 47.8 | 148.9 | 62.4 | −0.3 | 0.4 | −18.6 |
| zz | 38.3 | 62.4 | 161.2 | −5.3 | −7.2 | −10.5 |
| yz | −2.7 | −0.3 | −5.3 | 42.9 | −7.9 | −1.5 |
| xz | 2.0 | 0.4 | −7.2 | −7.9 | 26.8 | −1.8 |
| xy | 10.2 | −18.6 | −10.5 | −1.5 | −1.8 | 38.8 |

Its least eigenvalue is 21.9 GPa, so it resists every strain. Its inverse is the compliance S, and one over the sum of S's upper left nine entries is the static bulk modulus under even pressure, 73.0 GPa.

#### Grüneisen parameters

The force constants were calculated again in each of the twelve strained cells. A mode with eigenvector e and angular frequency ω then has γᵢ = −⟨e|∂D/∂εᵢ|e⟩/(2ω²) = −∂ln ω/∂εᵢ, where D is the dynamical matrix, and its volume parameter is the mean of γ along x, y and z. The optical modes at Γ are these. Modes within 0.005 THz share their mean. No separate long-range electric term is added to the phonons, so the splitting of longitudinal from transverse optical modes is missing at Γ and rough near it.

| Mode | THz | Mostly | γ xx | γ yy | γ zz | γ volume |
| --- | --- | --- | --- | --- | --- | --- |
| 4 | 1.00 | Cu 45% | 7.26 | −1.76 | 8.65 | 4.72 |
| 5 | 1.29 | Ag 57% | 0.11 | −1.01 | 3.01 | 0.70 |
| 6 | 1.37 | Ag 46% | 2.67 | 0.18 | 1.86 | 1.57 |
| 7 | 1.45 | Ag 67% | 0.41 | −0.25 | 2.24 | 0.80 |
| 8 | 1.54 | Ag 47% | 1.50 | 1.57 | 1.36 | 1.48 |
| 9 | 1.70 | Cu 59% | 0.34 | −1.66 | 6.65 | 1.78 |
| 10 | 1.75 | Ag 41% | 1.86 | 0.82 | 1.10 | 1.26 |
| 11 | 1.79 | Ag 46% | 1.22 | 0.93 | 3.54 | 1.90 |
| 12 | 1.92 | Ag 37% | 1.80 | 0.45 | 0.09 | 0.78 |
| 13 | 1.98 | Ag 42% | 0.78 | −0.01 | 1.37 | 0.71 |
| 14 | 2.10 | Sn 31% | 1.37 | 0.52 | 0.33 | 0.74 |
| 15 | 2.20 | Cu 29% | 1.44 | 0.63 | 0.90 | 0.99 |
| 16 | 2.32 | Cu 29% | 1.03 | 0.19 | 1.29 | 0.84 |
| 17 | 2.45 | Ag 43% | 1.66 | 0.56 | 0.86 | 1.03 |
| 18 | 2.52 | In 34% | 1.21 | −0.11 | 2.84 | 1.31 |
| 19 | 2.60 | Cu 24% | 1.36 | 1.53 | 0.88 | 1.26 |
| 20 | 2.69 | Na 26% | 1.65 | 2.07 | 1.62 | 1.78 |
| 21 | 2.79 | Na 23% | 1.08 | 1.34 | 1.74 | 1.39 |
| 22 | 2.83 | Cu 34% | 0.66 | 0.59 | −0.21 | 0.35 |
| 23 | 2.87 | Na 30% | 2.08 | 1.68 | 1.59 | 1.78 |
| 24 | 2.96 | Sn 39% | 0.92 | 0.26 | 1.50 | 0.89 |
| 25 | 2.99 | Sn 30% | 1.36 | 0.72 | 1.38 | 1.15 |
| 26 | 3.00 | Cu 25% | 1.36 | 0.72 | 1.38 | 1.15 |
| 27 | 3.03 | Sn 33% | 1.55 | 0.88 | 1.64 | 1.35 |
| 28 | 3.04 | In 44% | 0.75 | 0.91 | 0.78 | 0.82 |
| 29 | 3.08 | Na 37% | 1.80 | 1.40 | 2.11 | 1.77 |
| 30 | 3.15 | In 26% | 1.32 | 1.10 | 1.05 | 1.15 |
| 31 | 3.21 | Sn 40% | 0.71 | 0.49 | 0.66 | 0.62 |
| 32 | 3.26 | Sn 35% | 1.53 | 1.03 | 1.33 | 1.30 |
| 33 | 3.27 | Cu 38% | 0.99 | 0.94 | 2.18 | 1.37 |
| 34 | 3.35 | In 28% | 1.21 | 0.91 | 1.16 | 1.09 |
| 35 | 3.40 | Ag 39% | 1.41 | 0.99 | 1.19 | 1.20 |
| 36 | 3.49 | Sn 28% | 0.76 | 0.84 | 0.58 | 0.73 |
| 37 | 3.50 | Cu 26% | 0.77 | 0.44 | 0.71 | 0.64 |
| 38 | 3.60 | Cu 37% | 0.99 | 0.76 | 1.75 | 1.17 |
| 39 | 3.72 | Cu 26% | 1.01 | 0.70 | 0.83 | 0.85 |
| 40 | 3.77 | Cu 59% | 0.38 | 0.98 | 1.98 | 1.11 |
| 41 | 3.80 | Cu 34% | 0.74 | 0.69 | 1.23 | 0.89 |
| 42 | 3.88 | In 23% | 1.02 | 1.05 | 1.13 | 1.07 |
| 43 | 3.95 | Sn 27% | 1.39 | 1.27 | 1.28 | 1.32 |
| 44 | 4.02 | In 33% | 0.84 | 0.89 | 0.85 | 0.86 |
| 45 | 4.09 | Cu 34% | 0.93 | 0.63 | 1.65 | 1.07 |
| 46 | 4.13 | Cu 38% | 1.27 | 0.75 | 0.93 | 0.98 |
| 47 | 4.21 | Sn 47% | 0.63 | 0.59 | 0.98 | 0.73 |
| 48 | 4.26 | Na 47% | 1.39 | 1.80 | 1.20 | 1.47 |
| 49 | 4.28 | Sn 28% | 0.84 | 0.79 | 1.02 | 0.88 |
| 50 | 4.41 | Na 43% | 1.19 | 1.68 | 0.79 | 1.22 |
| 51 | 4.46 | Cu 34% | 1.21 | 0.50 | 0.98 | 0.90 |
| 52 | 4.50 | Sn 22% | 0.99 | 0.53 | 0.83 | 0.78 |
| 53 | 4.56 | Sn 28% | 1.25 | 0.85 | 0.84 | 0.98 |
| 54 | 4.61 | Sn 23% | 1.29 | 1.18 | 1.00 | 1.15 |
| 55 | 4.67 | Cu 32% | 1.26 | 0.59 | 1.33 | 1.06 |
| 56 | 4.74 | Cu 36% | 1.37 | 0.88 | 0.94 | 1.06 |
| 57 | 4.79 | Sn 44% | 0.65 | 0.77 | 0.42 | 0.61 |
| 58 | 5.07 | Sn 48% | 1.25 | 1.04 | 0.91 | 1.07 |
| 59 | 5.12 | Sn 36% | 1.04 | 0.90 | 0.95 | 0.96 |
| 60 | 5.18 | Cu 34% | 1.26 | 0.79 | 1.77 | 1.27 |
| 61 | 5.29 | S 24% | 1.49 | 1.75 | 1.99 | 1.74 |
| 62 | 5.33 | Na 36% | 1.48 | 1.90 | 1.46 | 1.61 |
| 63 | 5.46 | Cu 26% | 1.53 | 1.39 | 0.61 | 1.18 |
| 64 | 5.57 | Na 49% | 1.97 | 2.17 | 1.13 | 1.76 |
| 65 | 5.61 | Sn 21% | 0.55 | 0.92 | 0.43 | 0.63 |
| 66 | 5.65 | Sn 40% | 0.73 | 0.92 | 0.86 | 0.84 |
| 67 | 5.71 | Cu 27% | 1.10 | 0.90 | 1.78 | 1.26 |
| 68 | 5.76 | Sn 26% | 0.60 | 0.66 | 0.37 | 0.54 |
| 69 | 5.85 | S 39% | 0.71 | 1.13 | 0.88 | 0.91 |
| 70 | 5.99 | Sn 25% | 0.96 | 0.71 | 0.75 | 0.81 |
| 71 | 6.08 | Na 28% | 1.25 | 1.88 | 0.73 | 1.29 |
| 72 | 6.15 | Na 45% | 1.68 | 1.53 | 0.68 | 1.30 |
| 73 | 6.15 | S 33% | 1.68 | 1.53 | 0.68 | 1.30 |
| 74 | 6.26 | Na 25% | 1.38 | 1.17 | 1.00 | 1.18 |
| 75 | 6.32 | S 22% | 1.57 | 1.26 | 1.12 | 1.32 |
| 76 | 6.40 | Sn 42% | 0.92 | 1.26 | 0.77 | 0.98 |
| 77 | 6.48 | Cu 28% | 1.23 | 0.99 | 0.65 | 0.95 |
| 78 | 6.55 | Sn 29% | 0.81 | 0.92 | 0.94 | 0.89 |
| 79 | 6.67 | O 32% | 1.30 | 0.35 | 0.56 | 0.74 |
| 80 | 6.71 | Na 22% | 1.30 | 1.18 | 0.94 | 1.14 |
| 81 | 6.75 | O 40% | 1.53 | 0.86 | 0.96 | 1.12 |
| 82 | 6.84 | S 30% | 0.94 | 0.99 | 0.58 | 0.84 |
| 83 | 6.99 | O 32% | 1.16 | 1.26 | 0.29 | 0.90 |
| 84 | 7.06 | Na 33% | 1.15 | 1.08 | 0.52 | 0.91 |
| 85 | 7.14 | O 35% | 0.73 | 1.13 | 1.02 | 0.96 |
| 86 | 7.44 | Sn 41% | 0.74 | 0.86 | 0.70 | 0.77 |
| 87 | 7.54 | Sn 50% | 0.46 | 0.69 | 0.51 | 0.55 |
| 88 | 7.57 | S 38% | 0.71 | 1.52 | 0.62 | 0.95 |
| 89 | 7.69 | S 43% | 0.83 | 1.44 | 0.56 | 0.94 |
| 90 | 7.76 | Sn 52% | 0.54 | 1.12 | 0.45 | 0.70 |
| 91 | 7.94 | O 36% | 0.68 | 1.16 | 0.55 | 0.80 |
| 92 | 7.94 | O 57% | 0.68 | 1.16 | 0.55 | 0.80 |
| 93 | 8.02 | O 44% | 0.54 | 1.35 | 0.54 | 0.81 |
| 94 | 8.17 | O 52% | 0.39 | 0.70 | 0.49 | 0.53 |
| 95 | 8.26 | O 55% | 0.31 | 0.83 | 0.49 | 0.54 |
| 96 | 8.33 | O 50% | 0.51 | 0.78 | 0.43 | 0.57 |
| 97 | 8.53 | O 55% | 0.67 | 1.07 | 0.60 | 0.78 |
| 98 | 8.66 | Li 46% | 0.72 | 0.47 | 0.64 | 0.61 |
| 99 | 8.86 | O 25% | 0.99 | 0.89 | 0.37 | 0.75 |
| 100 | 8.96 | O 54% | 0.41 | 0.62 | 0.54 | 0.52 |
| 101 | 9.00 | S 57% | 1.70 | 1.17 | −1.45 | 0.47 |
| 102 | 9.07 | S 64% | 1.15 | 0.71 | 0.16 | 0.68 |
| 103 | 9.37 | O 65% | 0.87 | 0.75 | 0.51 | 0.71 |
| 104 | 9.60 | O 44% | 1.05 | 0.80 | 0.76 | 0.87 |
| 105 | 9.69 | O 56% | 0.89 | 0.81 | 0.71 | 0.80 |
| 106 | 9.73 | O 53% | 0.83 | 0.65 | 0.60 | 0.70 |
| 107 | 9.86 | O 42% | 0.91 | 0.71 | 0.72 | 0.78 |
| 108 | 9.92 | O 67% | 0.84 | 0.89 | 0.60 | 0.78 |
| 109 | 9.98 | O 47% | 1.14 | 1.86 | 1.06 | 1.35 |
| 110 | 10.14 | O 65% | 0.85 | 1.09 | 0.97 | 0.97 |
| 111 | 10.33 | O 52% | 1.33 | 2.14 | 1.48 | 1.65 |
| 112 | 10.39 | O 71% | 1.08 | 1.27 | 0.69 | 1.01 |
| 113 | 10.52 | O 73% | 0.81 | 0.87 | 0.77 | 0.82 |
| 114 | 10.80 | O 63% | 0.75 | 0.99 | 0.90 | 0.88 |
| 115 | 11.03 | O 47% | 0.81 | 1.14 | 0.49 | 0.81 |
| 116 | 11.18 | O 78% | 0.65 | 0.73 | 0.54 | 0.64 |
| 117 | 11.54 | Li 52% | 0.94 | 1.82 | 2.61 | 1.79 |
| 118 | 11.77 | O 67% | 0.99 | 0.88 | 1.18 | 1.02 |
| 119 | 11.91 | O 63% | 0.80 | 0.92 | 1.27 | 1.00 |
| 120 | 11.98 | O 75% | 0.65 | 0.94 | 0.96 | 0.85 |
| 121 | 12.56 | O 87% | 0.74 | 1.10 | 1.47 | 1.10 |
| 122 | 12.63 | O 88% | 0.47 | 1.03 | 1.25 | 0.92 |
| 123 | 12.89 | O 58% | 0.94 | 1.26 | 1.56 | 1.25 |
| 124 | 12.92 | O 74% | 0.73 | 1.17 | 0.91 | 0.94 |
| 125 | 13.08 | O 75% | 0.75 | 1.29 | 1.90 | 1.31 |
| 126 | 13.18 | O 77% | 0.68 | 1.29 | 1.51 | 1.16 |
| 127 | 13.41 | O 60% | 0.91 | 1.32 | 1.83 | 1.35 |
| 128 | 13.42 | O 69% | 0.84 | 1.15 | 1.23 | 1.07 |
| 129 | 13.46 | O 50% | 1.07 | 1.86 | 2.69 | 1.87 |
| 130 | 13.55 | O 69% | 0.91 | 1.27 | 1.70 | 1.30 |
| 131 | 13.70 | O 63% | 0.95 | 1.74 | 1.90 | 1.53 |
| 132 | 13.79 | O 73% | 0.66 | 1.17 | 1.45 | 1.09 |
| 133 | 13.88 | O 68% | 1.00 | 1.38 | 1.68 | 1.35 |
| 134 | 13.89 | Li 52% | 0.71 | 1.75 | 2.23 | 1.56 |
| 135 | 13.99 | O 66% | 0.91 | 1.55 | 1.69 | 1.38 |
| 136 | 14.24 | O 58% | 0.66 | 1.22 | 1.74 | 1.21 |
| 137 | 14.26 | O 68% | 0.40 | 1.21 | 1.28 | 0.96 |
| 138 | 14.31 | O 59% | 0.73 | 1.25 | 1.45 | 1.14 |
| 139 | 14.41 | O 86% | 0.66 | 1.19 | 1.35 | 1.07 |
| 140 | 14.44 | O 63% | 0.74 | 1.68 | 1.56 | 1.32 |
| 141 | 14.53 | O 70% | 0.54 | 1.33 | 1.25 | 1.04 |
| 142 | 14.72 | O 81% | 0.75 | 0.87 | 1.58 | 1.07 |
| 143 | 14.85 | O 59% | 0.62 | 1.62 | 1.33 | 1.19 |
| 144 | 15.15 | O 72% | 0.72 | 1.48 | 1.66 | 1.29 |
| 145 | 15.28 | O 76% | 0.64 | 1.50 | 1.52 | 1.22 |
| 146 | 15.34 | O 83% | 0.67 | 1.33 | 1.53 | 1.18 |
| 147 | 15.42 | O 76% | 0.62 | 1.34 | 1.24 | 1.07 |
| 148 | 15.64 | O 87% | 0.63 | 1.31 | 1.34 | 1.09 |
| 149 | 15.71 | O 79% | 0.64 | 1.35 | 1.12 | 1.04 |
| 150 | 15.82 | O 85% | 0.55 | 1.20 | 1.31 | 1.02 |
| 151 | 15.84 | O 91% | 0.51 | 1.10 | 0.96 | 0.86 |
| 152 | 15.95 | O 79% | 0.71 | 1.60 | 1.48 | 1.26 |
| 153 | 16.03 | O 79% | 0.64 | 1.50 | 1.66 | 1.27 |
| 154 | 16.17 | O 68% | 0.81 | 1.88 | 1.45 | 1.38 |
| 155 | 16.31 | O 85% | 0.49 | 1.18 | 1.17 | 0.94 |
| 156 | 16.43 | O 90% | 0.59 | 1.17 | 0.98 | 0.91 |
| 157 | 16.54 | O 76% | 0.60 | 1.57 | 1.90 | 1.36 |
| 158 | 16.71 | O 84% | 0.50 | 1.34 | 1.19 | 1.01 |
| 159 | 16.77 | O 86% | 0.53 | 1.27 | 1.16 | 0.98 |
| 160 | 16.86 | O 82% | 0.60 | 1.29 | 1.45 | 1.11 |
| 161 | 17.06 | O 88% | 0.52 | 1.05 | 0.99 | 0.86 |
| 162 | 17.28 | O 83% | 0.49 | 0.98 | 1.35 | 0.94 |
| 163 | 17.32 | O 86% | 0.51 | 0.93 | 1.18 | 0.87 |
| 164 | 17.39 | O 87% | 0.55 | 1.02 | 1.24 | 0.94 |
| 165 | 17.67 | O 91% | 0.49 | 1.11 | 0.93 | 0.84 |
| 166 | 17.93 | O 89% | 0.65 | 0.57 | 0.98 | 0.73 |
| 167 | 18.36 | O 89% | 0.43 | 1.13 | 0.83 | 0.80 |
| 168 | 18.40 | O 91% | 0.44 | 1.18 | 0.74 | 0.79 |
| 169 | 18.56 | O 96% | 0.43 | 0.91 | 0.78 | 0.71 |
| 170 | 18.64 | O 90% | 0.48 | 1.05 | 0.88 | 0.80 |
| 171 | 18.95 | O 93% | 0.65 | 0.76 | 0.99 | 0.80 |
| 172 | 19.11 | O 92% | 0.36 | 0.81 | 0.95 | 0.71 |
| 173 | 19.26 | O 90% | 0.57 | 0.94 | 1.07 | 0.86 |
| 174 | 19.40 | O 91% | 0.45 | 1.01 | 0.84 | 0.77 |
| 175 | 19.56 | O 92% | 0.30 | 0.80 | 0.84 | 0.65 |
| 176 | 19.72 | O 87% | 0.49 | 0.95 | 1.08 | 0.84 |
| 177 | 19.88 | O 92% | 0.40 | 0.80 | 1.05 | 0.75 |
| 178 | 20.16 | O 94% | 0.42 | 0.89 | 0.82 | 0.71 |
| 179 | 20.30 | O 88% | 0.40 | 1.09 | 0.79 | 0.76 |
| 180 | 20.49 | O 85% | 0.36 | 0.80 | 1.20 | 0.79 |

Over the whole mesh, with the branches numbered by frequency at each wave vector:

| Branch | Range (THz) | Mean γ | Its standard deviation | Heat capacity at 300 K (k) | Mostly |
| --- | --- | --- | --- | --- | --- |
| 1 | 0.25 to 0.94 | 4.07 | 1.79 | 0.999 | Cu 35% |
| 2 | 0.34 to 1.23 | 1.36 | 0.68 | 0.998 | Ag 40% |
| 3 | 0.62 to 1.28 | 1.54 | 1.01 | 0.997 | Ag 37% |
| 4 | 1.00 to 1.37 | 1.43 | 0.77 | 0.997 | Ag 45% |
| 5 | 1.20 to 1.50 | 1.19 | 0.45 | 0.996 | Ag 44% |
| 6 | 1.34 to 1.55 | 1.05 | 0.50 | 0.996 | Ag 47% |
| 7 | 1.42 to 1.73 | 1.37 | 0.43 | 0.995 | Ag 41% |
| 8 | 1.50 to 1.74 | 1.52 | 0.31 | 0.994 | Ag 43% |
| 9 | 1.64 to 1.86 | 1.31 | 0.26 | 0.993 | Ag 42% |
| 10 | 1.72 to 1.92 | 1.39 | 0.34 | 0.993 | Ag 35% |
| 11 | 1.77 to 2.01 | 1.34 | 0.26 | 0.992 | Ag 34% |
| 12 | 1.89 to 2.12 | 1.11 | 0.30 | 0.992 | Ag 30% |
| 13 | 1.98 to 2.21 | 0.93 | 0.26 | 0.991 | Ag 25% |
| 14 | 2.06 to 2.31 | 0.90 | 0.21 | 0.990 | Sn 24% |
| 15 | 2.22 to 2.36 | 0.89 | 0.19 | 0.989 | Sn 23% |
| 16 | 2.29 to 2.47 | 0.87 | 0.19 | 0.988 | Sn 21% |
| 17 | 2.39 to 2.50 | 0.95 | 0.19 | 0.987 | Ag 23% |
| 18 | 2.43 to 2.60 | 1.07 | 0.20 | 0.987 | Ag 21% |
| 19 | 2.52 to 2.66 | 1.15 | 0.32 | 0.986 | Sn 19% |
| 20 | 2.58 to 2.71 | 1.28 | 0.33 | 0.985 | Cu 19% |
| 21 | 2.64 to 2.77 | 1.16 | 0.29 | 0.984 | In 21% |
| 22 | 2.71 to 2.85 | 1.18 | 0.30 | 0.984 | In 20% |
| 23 | 2.77 to 2.89 | 1.19 | 0.25 | 0.983 | In 20% |
| 24 | 2.81 to 2.94 | 1.12 | 0.28 | 0.983 | Sn 19% |
| 25 | 2.86 to 2.99 | 1.18 | 0.30 | 0.982 | Na 22% |
| 26 | 2.91 to 3.01 | 1.26 | 0.33 | 0.981 | Na 23% |
| 27 | 2.97 to 3.05 | 1.43 | 0.37 | 0.981 | Na 27% |
| 28 | 3.03 to 3.10 | 1.49 | 0.35 | 0.980 | Na 29% |
| 29 | 3.08 to 3.14 | 1.42 | 0.32 | 0.980 | Na 28% |
| 30 | 3.13 to 3.22 | 1.27 | 0.31 | 0.979 | Cu 23% |
| 31 | 3.17 to 3.26 | 1.26 | 0.29 | 0.978 | Sn 22% |
| 32 | 3.22 to 3.32 | 1.27 | 0.31 | 0.978 | Cu 24% |
| 33 | 3.27 to 3.37 | 1.09 | 0.24 | 0.977 | Cu 26% |
| 34 | 3.30 to 3.40 | 1.09 | 0.18 | 0.976 | Cu 26% |
| 35 | 3.36 to 3.51 | 0.95 | 0.18 | 0.975 | Cu 24% |
| 36 | 3.42 to 3.57 | 0.94 | 0.15 | 0.974 | Cu 23% |
| 37 | 3.50 to 3.65 | 0.95 | 0.13 | 0.973 | Cu 24% |
| 38 | 3.58 to 3.70 | 1.04 | 0.14 | 0.972 | Cu 30% |
| 39 | 3.65 to 3.75 | 0.94 | 0.12 | 0.971 | Cu 28% |
| 40 | 3.69 to 3.81 | 0.96 | 0.11 | 0.970 | Cu 27% |
| 41 | 3.75 to 3.88 | 1.03 | 0.15 | 0.970 | Sn 23% |
| 42 | 3.83 to 3.94 | 1.07 | 0.15 | 0.969 | Sn 24% |
| 43 | 3.90 to 4.00 | 1.06 | 0.14 | 0.967 | Sn 24% |
| 44 | 3.94 to 4.05 | 1.03 | 0.12 | 0.967 | Sn 26% |
| 45 | 3.99 to 4.12 | 1.00 | 0.15 | 0.966 | Sn 26% |
| 46 | 4.04 to 4.18 | 0.99 | 0.17 | 0.965 | Sn 24% |
| 47 | 4.07 to 4.23 | 0.91 | 0.11 | 0.964 | Sn 27% |
| 48 | 4.13 to 4.28 | 0.94 | 0.15 | 0.963 | Sn 27% |
| 49 | 4.23 to 4.34 | 0.93 | 0.13 | 0.962 | Sn 26% |
| 50 | 4.27 to 4.44 | 0.96 | 0.11 | 0.961 | Cu 25% |
| 51 | 4.33 to 4.47 | 0.98 | 0.14 | 0.960 | Sn 26% |
| 52 | 4.40 to 4.53 | 0.98 | 0.12 | 0.959 | Sn 29% |
| 53 | 4.48 to 4.66 | 0.96 | 0.08 | 0.957 | Cu 25% |
| 54 | 4.56 to 4.70 | 1.01 | 0.10 | 0.956 | Cu 23% |
| 55 | 4.60 to 4.77 | 1.02 | 0.09 | 0.954 | Cu 25% |
| 56 | 4.68 to 4.82 | 1.02 | 0.11 | 0.953 | Cu 24% |
| 57 | 4.72 to 4.92 | 0.93 | 0.15 | 0.952 | Sn 30% |
| 58 | 4.77 to 5.11 | 1.02 | 0.22 | 0.949 | Sn 37% |
| 59 | 4.91 to 5.16 | 1.20 | 0.22 | 0.947 | Cu 27% |
| 60 | 5.06 to 5.23 | 1.13 | 0.25 | 0.945 | Sn 31% |
| 61 | 5.22 to 5.37 | 1.55 | 0.20 | 0.943 | Na 27% |
| 62 | 5.29 to 5.41 | 1.54 | 0.21 | 0.941 | Na 35% |
| 63 | 5.38 to 5.49 | 1.44 | 0.17 | 0.939 | Na 28% |
| 64 | 5.45 to 5.56 | 1.41 | 0.22 | 0.938 | Na 27% |
| 65 | 5.50 to 5.65 | 1.16 | 0.15 | 0.936 | Cu 21% |
| 66 | 5.55 to 5.76 | 0.99 | 0.25 | 0.934 | Cu 19% |
| 67 | 5.65 to 5.84 | 0.86 | 0.19 | 0.933 | S 19% |
| 68 | 5.71 to 5.93 | 0.91 | 0.12 | 0.931 | S 24% |
| 69 | 5.80 to 6.05 | 0.89 | 0.11 | 0.929 | S 23% |
| 70 | 5.87 to 6.11 | 0.95 | 0.10 | 0.926 | Sn 22% |
| 71 | 6.04 to 6.16 | 1.04 | 0.15 | 0.924 | S 21% |
| 72 | 6.11 to 6.24 | 1.11 | 0.13 | 0.923 | Na 29% |
| 73 | 6.15 to 6.30 | 1.10 | 0.14 | 0.921 | Na 29% |
| 74 | 6.25 to 6.35 | 1.16 | 0.14 | 0.920 | Na 30% |
| 75 | 6.28 to 6.42 | 1.16 | 0.17 | 0.918 | Na 29% |
| 76 | 6.39 to 6.53 | 1.02 | 0.13 | 0.916 | Sn 21% |
| 77 | 6.47 to 6.63 | 0.99 | 0.13 | 0.913 | Sn 21% |
| 78 | 6.55 to 6.69 | 0.95 | 0.08 | 0.911 | O 22% |
| 79 | 6.64 to 6.77 | 0.96 | 0.10 | 0.909 | O 26% |
| 80 | 6.69 to 6.85 | 0.99 | 0.13 | 0.907 | O 22% |
| 81 | 6.76 to 6.95 | 1.00 | 0.14 | 0.905 | O 25% |
| 82 | 6.85 to 7.02 | 0.98 | 0.16 | 0.904 | O 26% |
| 83 | 6.95 to 7.12 | 0.87 | 0.10 | 0.901 | O 32% |
| 84 | 7.04 to 7.17 | 0.86 | 0.11 | 0.899 | O 30% |
| 85 | 7.12 to 7.24 | 0.87 | 0.12 | 0.897 | O 28% |
| 86 | 7.19 to 7.48 | 0.65 | 0.07 | 0.893 | Sn 47% |
| 87 | 7.33 to 7.55 | 0.62 | 0.08 | 0.890 | Sn 50% |
| 88 | 7.43 to 7.63 | 0.69 | 0.11 | 0.887 | Sn 44% |
| 89 | 7.63 to 7.75 | 0.92 | 0.06 | 0.883 | S 44% |
| 90 | 7.70 to 7.92 | 0.85 | 0.07 | 0.880 | S 34% |
| 91 | 7.83 to 7.98 | 0.90 | 0.07 | 0.877 | O 40% |
| 92 | 7.92 to 8.03 | 0.89 | 0.05 | 0.875 | O 45% |
| 93 | 8.02 to 8.14 | 0.81 | 0.07 | 0.872 | O 48% |
| 94 | 8.12 to 8.32 | 0.70 | 0.10 | 0.868 | O 52% |
| 95 | 8.22 to 8.45 | 0.62 | 0.08 | 0.865 | O 52% |
| 96 | 8.34 to 8.52 | 0.66 | 0.08 | 0.861 | O 55% |
| 97 | 8.43 to 8.64 | 0.67 | 0.07 | 0.858 | O 58% |
| 98 | 8.59 to 8.84 | 0.65 | 0.08 | 0.853 | O 36% |
| 99 | 8.78 to 8.94 | 0.69 | 0.06 | 0.848 | O 32% |
| 100 | 8.85 to 9.05 | 0.60 | 0.11 | 0.846 | S 33% |
| 101 | 8.97 to 9.08 | 0.49 | 0.10 | 0.843 | S 54% |
| 102 | 9.02 to 9.22 | 0.65 | 0.10 | 0.841 | S 45% |
| 103 | 9.29 to 9.51 | 0.72 | 0.05 | 0.832 | O 54% |
| 104 | 9.41 to 9.59 | 0.77 | 0.09 | 0.828 | O 48% |
| 105 | 9.52 to 9.74 | 0.79 | 0.07 | 0.824 | O 39% |
| 106 | 9.59 to 9.78 | 0.76 | 0.12 | 0.822 | S 34% |
| 107 | 9.70 to 9.90 | 0.84 | 0.12 | 0.817 | O 58% |
| 108 | 9.86 to 10.00 | 1.03 | 0.15 | 0.814 | O 62% |
| 109 | 9.94 to 10.16 | 1.07 | 0.16 | 0.810 | O 66% |
| 110 | 10.08 to 10.24 | 0.92 | 0.07 | 0.806 | O 71% |
| 111 | 10.25 to 10.38 | 1.08 | 0.11 | 0.801 | O 69% |
| 112 | 10.36 to 10.53 | 1.30 | 0.16 | 0.796 | O 61% |
| 113 | 10.54 to 10.73 | 0.92 | 0.10 | 0.790 | O 62% |
| 114 | 10.73 to 10.91 | 0.80 | 0.06 | 0.784 | O 66% |
| 115 | 10.92 to 11.11 | 1.03 | 0.13 | 0.777 | O 45% |
| 116 | 11.07 to 11.27 | 0.67 | 0.04 | 0.772 | O 75% |
| 117 | 11.54 to 11.73 | 1.62 | 0.10 | 0.756 | Li 48% |
| 118 | 11.75 to 11.80 | 1.23 | 0.12 | 0.750 | O 56% |
| 119 | 11.82 to 11.93 | 0.94 | 0.11 | 0.746 | O 73% |
| 120 | 11.95 to 12.04 | 0.88 | 0.06 | 0.742 | O 75% |
| 121 | 12.56 to 12.66 | 1.13 | 0.02 | 0.720 | O 84% |
| 122 | 12.62 to 12.88 | 0.90 | 0.07 | 0.716 | O 83% |
| 123 | 12.83 to 12.91 | 1.19 | 0.07 | 0.710 | O 63% |
| 124 | 12.93 to 13.00 | 1.12 | 0.08 | 0.707 | O 65% |
| 125 | 13.06 to 13.15 | 1.20 | 0.08 | 0.702 | O 81% |
| 126 | 13.19 to 13.34 | 1.17 | 0.08 | 0.696 | O 79% |
| 127 | 13.33 to 13.49 | 1.28 | 0.20 | 0.691 | O 66% |
| 128 | 13.43 to 13.57 | 1.69 | 0.25 | 0.688 | O 52% |
| 129 | 13.48 to 13.63 | 1.32 | 0.15 | 0.685 | O 64% |
| 130 | 13.56 to 13.72 | 1.33 | 0.12 | 0.682 | O 67% |
| 131 | 13.66 to 13.85 | 1.40 | 0.10 | 0.678 | O 66% |
| 132 | 13.78 to 13.92 | 1.36 | 0.18 | 0.674 | O 62% |
| 133 | 13.88 to 13.97 | 1.36 | 0.16 | 0.672 | O 59% |
| 134 | 13.90 to 14.07 | 1.34 | 0.15 | 0.670 | O 62% |
| 135 | 14.00 to 14.16 | 1.29 | 0.13 | 0.666 | O 63% |
| 136 | 14.10 to 14.24 | 1.18 | 0.08 | 0.663 | O 62% |
| 137 | 14.20 to 14.30 | 1.14 | 0.07 | 0.660 | O 63% |
| 138 | 14.26 to 14.47 | 1.16 | 0.06 | 0.656 | O 66% |
| 139 | 14.41 to 14.53 | 1.13 | 0.05 | 0.652 | O 72% |
| 140 | 14.44 to 14.61 | 1.09 | 0.06 | 0.649 | O 72% |
| 141 | 14.54 to 14.74 | 1.13 | 0.07 | 0.645 | O 71% |
| 142 | 14.69 to 14.85 | 1.12 | 0.07 | 0.641 | O 69% |
| 143 | 14.78 to 15.02 | 1.16 | 0.07 | 0.636 | O 74% |
| 144 | 14.89 to 15.18 | 1.17 | 0.06 | 0.630 | O 73% |
| 145 | 15.05 to 15.34 | 1.12 | 0.08 | 0.624 | O 79% |
| 146 | 15.25 to 15.39 | 1.10 | 0.11 | 0.621 | O 80% |
| 147 | 15.32 to 15.56 | 1.11 | 0.08 | 0.616 | O 81% |
| 148 | 15.53 to 15.70 | 1.07 | 0.05 | 0.609 | O 85% |
| 149 | 15.65 to 15.79 | 1.09 | 0.05 | 0.605 | O 83% |
| 150 | 15.73 to 15.86 | 1.07 | 0.06 | 0.602 | O 85% |
| 151 | 15.87 to 16.03 | 1.05 | 0.12 | 0.597 | O 84% |
| 152 | 15.95 to 16.14 | 1.08 | 0.12 | 0.593 | O 83% |
| 153 | 16.04 to 16.25 | 1.13 | 0.12 | 0.590 | O 82% |
| 154 | 16.16 to 16.35 | 1.19 | 0.09 | 0.586 | O 78% |
| 155 | 16.34 to 16.49 | 1.15 | 0.10 | 0.580 | O 80% |
| 156 | 16.43 to 16.58 | 1.15 | 0.12 | 0.576 | O 79% |
| 157 | 16.53 to 16.69 | 1.09 | 0.09 | 0.573 | O 81% |
| 158 | 16.67 to 16.79 | 1.04 | 0.07 | 0.569 | O 83% |
| 159 | 16.74 to 16.91 | 0.98 | 0.07 | 0.565 | O 85% |
| 160 | 16.86 to 17.04 | 1.01 | 0.10 | 0.560 | O 84% |
| 161 | 16.98 to 17.18 | 0.97 | 0.07 | 0.555 | O 85% |
| 162 | 17.13 to 17.49 | 0.93 | 0.04 | 0.548 | O 86% |
| 163 | 17.32 to 17.70 | 0.90 | 0.07 | 0.542 | O 87% |
| 164 | 17.42 to 17.79 | 0.83 | 0.03 | 0.534 | O 89% |
| 165 | 17.68 to 18.08 | 0.81 | 0.04 | 0.525 | O 87% |
| 166 | 17.92 to 18.38 | 0.79 | 0.03 | 0.519 | O 88% |
| 167 | 18.19 to 18.44 | 0.78 | 0.02 | 0.512 | O 89% |
| 168 | 18.37 to 18.56 | 0.75 | 0.03 | 0.507 | O 91% |
| 169 | 18.45 to 18.64 | 0.76 | 0.03 | 0.504 | O 92% |
| 170 | 18.56 to 18.95 | 0.80 | 0.03 | 0.499 | O 91% |
| 171 | 18.93 to 19.09 | 0.79 | 0.03 | 0.488 | O 92% |
| 172 | 19.10 to 19.26 | 0.75 | 0.04 | 0.481 | O 93% |
| 173 | 19.22 to 19.38 | 0.82 | 0.03 | 0.478 | O 90% |
| 174 | 19.39 to 19.52 | 0.71 | 0.06 | 0.472 | O 92% |
| 175 | 19.51 to 19.66 | 0.79 | 0.05 | 0.469 | O 90% |
| 176 | 19.60 to 19.77 | 0.81 | 0.03 | 0.464 | O 88% |
| 177 | 19.85 to 20.11 | 0.73 | 0.01 | 0.454 | O 90% |
| 178 | 20.12 to 20.21 | 0.72 | 0.01 | 0.448 | O 91% |
| 179 | 20.25 to 20.42 | 0.74 | 0.01 | 0.444 | O 89% |
| 180 | 20.36 to 20.54 | 0.80 | 0.01 | 0.439 | O 86% |

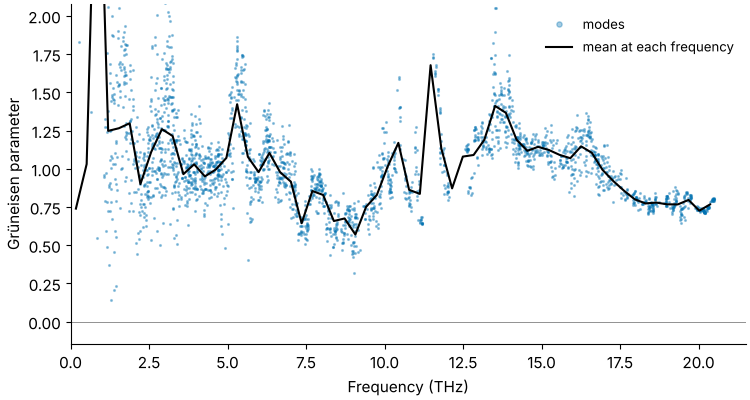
The volume Grüneisen parameters of 2,500 modes of S8 picked at random from the mesh, of which 16 lie outside the plot. A positive one softens as the crystal swells. Modes with a negative one hold 0.0% of the heat capacity at 300 K.

#### Expansion to first order

Warming at a fixed cell builds up a thermal pressure, positive in compression, whose slope with temperature is Σ c·γᵢ/V over the modes, where c is a mode's heat capacity. Letting the cell yield turns that into α = S·Σ c·γ/V. At 300 K, Cv = 2.4359 k per atom and V = 14.024 Å³ per atom, so Cv/V = 2.3980 MPa/K.

| Direction | γ, weighted by heat capacity | Thermal pressure's slope (MPa/K) | α (10⁻⁶/K) |
| --- | --- | --- | --- |
| xx | 1.009 | 2.419 | 17.66 |
| yy | 0.978 | 2.346 | 5.12 |
| zz | 1.206 | 2.891 | 11.66 |
| yz | 0.031 | 0.075 | 3.62 |
| xz | −0.072 | −0.173 | −3.72 |
| xy | −0.028 | −0.067 | −0.78 |

The first three add up to a volume coefficient of 34.4×10⁻⁶/K, and the shears are engineering strains. The tensor's principal values are 4.7, 11.5, 18.3×10⁻⁶/K. Zero-point motion alone swells the static cell by 0.82% in volume. The heat capacity at constant pressure adds T·V·α·C·α, which is 0.0272 k per atom at 300 K.

| T (K) | γ = αBV/Cv | α along a (10⁻⁶/K) | along b | along c | α volume | Volume over the static one (%) | Cp (J/(K mol of atoms)) |
| --- | --- | --- | --- | --- | --- | --- | --- |
| 30 | 1.468 | 3.70 | −1.05 | 3.23 | 4.85 | 0.822 | 2.038 |
| 40 | 1.357 | 5.26 | −0.95 | 4.20 | 7.33 | 0.828 | 3.333 |
| 50 | 1.294 | 6.68 | −0.68 | 4.97 | 9.69 | 0.837 | 4.623 |
| 75 | 1.206 | 9.59 | 0.27 | 6.27 | 14.72 | 0.867 | 7.539 |
| 100 | 1.157 | 11.71 | 1.32 | 7.16 | 18.72 | 0.909 | 10.001 |
| 125 | 1.126 | 13.28 | 2.35 | 7.95 | 22.05 | 0.960 | 12.120 |
| 150 | 1.104 | 14.46 | 3.31 | 8.70 | 24.88 | 1.019 | 13.958 |
| 200 | 1.076 | 16.05 | 4.93 | 10.01 | 29.27 | 1.155 | 16.888 |
| 250 | 1.059 | 17.03 | 6.11 | 11.01 | 32.32 | 1.310 | 18.987 |
| 300 | 1.049 | 17.66 | 6.95 | 11.73 | 34.44 | 1.477 | 20.480 |
| 350 | 1.042 | 18.09 | 7.55 | 12.25 | 35.93 | 1.653 | 21.557 |
| 400 | 1.037 | 18.38 | 7.99 | 12.64 | 37.00 | 1.835 | 22.353 |
| 450 | 1.034 | 18.60 | 8.31 | 12.92 | 37.79 | 2.023 | 22.956 |
| 500 | 1.031 | 18.76 | 8.56 | 13.13 | 38.38 | 2.213 | 23.426 |
| 600 | 1.028 | 18.97 | 8.89 | 13.43 | 39.19 | 2.601 | 24.108 |
| 700 | 1.025 | 19.10 | 9.11 | 13.62 | 39.70 | 2.996 | 24.581 |
| 800 | 1.024 | 19.19 | 9.25 | 13.75 | 40.05 | 3.395 | 24.935 |
| 900 | 1.023 | 19.25 | 9.35 | 13.83 | 40.29 | 3.796 | 25.216 |
| 1000 | 1.022 | 19.30 | 9.42 | 13.90 | 40.46 | 4.200 | 25.450 |

Under 30 K the mesh is too coarse for the few modes that count.

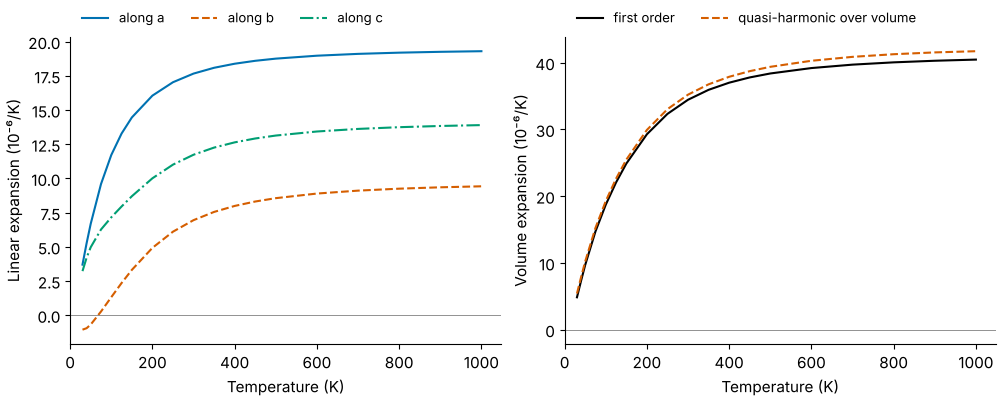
The coefficients of thermal expansion of S8, along the conventional cell's axes to first order (left) and of its volume (right). The quasi-harmonic curve ends where its least free energy leaves the volumes in the fit, or at 1,000 K.

#### The quasi-harmonic approximation over volume

At each of these volumes the cell's shape and the atoms were relaxed in the static potential, and the phonons were calculated again. Energies are in meV per atom, the static one being measured from the static minimum.

| Change (%) | Volume (Å³/atom) | Static energy | Static pressure (GPa) | Lowest mode (THz) | Mean (THz) | Phonons' free energy at 0 K | 300 K | 600 K | 900 K | In the fit |
| --- | --- | --- | --- | --- | --- | --- | --- | --- | --- | --- |
| −3.5 | 13.533 | 4.20 | 2.833 | 0.25 | 9.417 | 58.42 | 22.64 | −76.53 | −213.27 | no |
| −2.0 | 13.744 | 1.34 | 1.554 | 0.25 | 9.287 | 57.61 | 21.28 | −78.87 | −216.68 | yes |
| −1.0 | 13.884 | 0.33 | 0.758 | 0.26 | 9.203 | 57.09 | 20.41 | −80.39 | −218.88 | yes |
| 0.0 | 14.024 | 0.00 | 0.000 | 0.25 | 9.118 | 56.56 | 19.46 | −82.05 | −221.31 | yes |
| 1.0 | 14.165 | 0.31 | −0.705 | 0.25 | 9.035 | 56.05 | 18.53 | −83.70 | −223.71 | yes |
| 2.0 | 14.305 | 1.22 | −1.369 | 0.25 | 8.954 | 55.54 | 17.60 | −85.35 | −226.13 | yes |
| 3.5 | 14.515 | 3.63 | −2.292 | 0.24 | 8.836 | 54.81 | 16.21 | −87.82 | −229.74 | yes |
| 5.0 | 14.725 | 7.20 | −3.126 | 0.24 | 8.722 | 54.11 | 14.80 | −90.35 | −233.45 | yes |
| 7.0 | 15.006 | 13.53 | −4.065 | 0.24 | 8.591 | 53.29 | 13.34 | −92.94 | −237.23 | yes |
| 9.5 | 15.357 | 23.54 | −5.054 | 0.23 | 8.434 | 52.32 | 11.51 | −96.21 | −242.02 | yes |

Modes that are imaginary or under 0.1 THz are left out of the sums, and take their entropy with them. So the fit uses the longest run of volumes round the static one in which a real lowest mode keeps a third of its frequency, the share that is left out changes by under 0.05%, the cell relaxed, and the results lie on smooth curves.

The static energy is fitted by a third-order Birch–Murnaghan curve, which gives the calculated pressures within 0.04 GPa, and the phonons' free energy by a parabola, which misses it at 300 K by at most 0.143 meV per atom. Their sum F is least at the equilibrium volume. There B = V·∂²F/∂V², α = (∂s/∂V)/B with s the entropy, and Cp = Cv + T·V·B·α².

| T (K) | Volume (Å³/atom) | B (GPa) | α volume (10⁻⁶/K) | The same to first order | Cp (J/(K mol of atoms)) |
| --- | --- | --- | --- | --- | --- |
| 0 | 14.1377 | 72.3 | 0.0 | 0.0 | 0.000 |
| 50 | 14.1409 | 72.3 | 10.2 | 9.7 | 4.685 |
| 75 | 14.1454 | 72.2 | 15.2 | 14.7 | 7.613 |
| 100 | 14.1514 | 72.1 | 19.3 | 18.7 | 10.084 |
| 125 | 14.1587 | 71.9 | 22.6 | 22.1 | 12.212 |
| 150 | 14.1676 | 71.8 | 25.5 | 24.9 | 14.058 |
| 200 | 14.1873 | 71.4 | 29.9 | 29.3 | 16.993 |
| 250 | 14.2095 | 70.9 | 33.0 | 32.3 | 19.088 |
| 300 | 14.2337 | 70.5 | 35.2 | 34.4 | 20.574 |
| 350 | 14.2595 | 70.0 | 36.8 | 35.9 | 21.643 |
| 400 | 14.2861 | 69.6 | 37.9 | 37.0 | 22.430 |
| 450 | 14.3135 | 69.1 | 38.7 | 37.8 | 23.025 |
| 500 | 14.3417 | 68.7 | 39.4 | 38.4 | 23.487 |
| 600 | 14.3990 | 67.7 | 40.3 | 39.2 | 24.154 |
| 700 | 14.4575 | 66.9 | 40.9 | 39.7 | 24.612 |
| 800 | 14.5167 | 66.0 | 41.3 | 40.0 | 24.951 |
| 900 | 14.5772 | 65.2 | 41.5 | 40.3 | 25.216 |
| 1000 | 14.6381 | 64.4 | 41.7 | 40.5 | 25.432 |

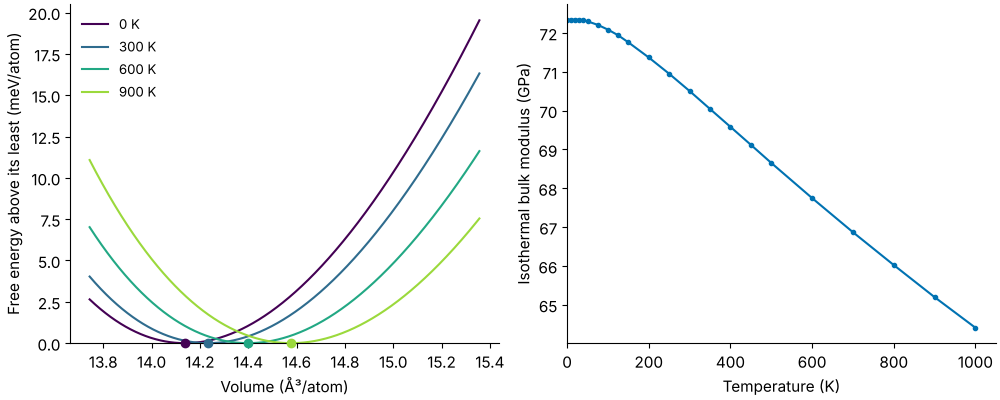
The fitted quasi-harmonic free energy of S8 against volume, each curve measured from its own lowest value, with a dot on each minimum that lies inside the range (left). The bulk modulus is the curvature at the minimum (right).

#### Error bars

The first-order calculation was repeated with a supercell of 1200 atoms, a mesh of 6×6×4 and strains of ±1.0%. Its lowest mode is 0.30 THz. At 300 K the two runs give the following.

| Run | α along a (10⁻⁶/K) | along b | along c | α volume | γ = αBV/Cv | Static B (GPa) | Cp (J/(K mol of atoms)) | Entropy (J/(K mol of atoms)) |
| --- | --- | --- | --- | --- | --- | --- | --- | --- |
| Main | 17.66 | 6.95 | 11.73 | 34.44 | 1.05 | 73.02 | 20.48 | 24.28 |
| Repeated | 14.78 | 7.68 | 11.42 | 32.84 | 1.00 | 72.92 | 20.46 | 24.28 |

The fit over volume was repeated without an outer volume.

| Fit | B (GPa) | α volume (10⁻⁶/K) |
| --- | --- | --- |
| All volumes | 70.50 | 35.21 |
| Without the smallest | 71.46 | 35.73 |
| Without the largest | 69.50 | 35.60 |

| Value | Source | Arithmetic | Change |
| --- | --- | --- | --- |
| Volume expansion, first order (10⁻⁶/K) | supercell, mesh and strain | 32.84 − 34.44 | −1.60 |
| Volume expansion, first order (10⁻⁶/K) | the two theories | 35.21 − 34.44 | 0.77 |
| Volume expansion, quasi-harmonic over volume (10⁻⁶/K) | the two theories | 34.44 − 35.21 | −0.77 |
| Volume expansion, quasi-harmonic over volume (10⁻⁶/K) | the fit's range | 35.73 − 35.21 | 0.52 |
| Grüneisen parameter, αBV/Cv | supercell, mesh and strain | 1.00 − 1.05 | −0.05 |
| Grüneisen parameter, αBV/Cv | the two theories | 0.77 × 0.0305, which is BV/Cv in 10⁶ K | 0.02 |
| Cp (J/(K mol of atoms)) | supercell, mesh and strain | 20.46 − 20.48 | −0.02 |
| Cp (J/(K mol of atoms)) | the expansion's bar | 2 × 1.78/34.44 × 0.23, which is Cp − Cv | 0.02 |
| Vibrational entropy (J/(K mol of atoms)) | supercell, mesh and strain | 24.28 − 24.28 | 0.00 |
| Static bulk modulus (GPa) | supercell, mesh and strain | 72.92 − 73.02 | −0.10 |
| Bulk modulus, quasi-harmonic over volume (GPa) | the fit's range | 69.50 − 70.50 | −1.00 |

A value's bar is the root of the sum of the squares of its changes, and at least one in the last place that is printed.

### The polymorph's values

| At 300 K | Value | Error bar | The bar covers |
| --- | --- | --- | --- |
| Volume expansion, first order (10⁻⁶/K) | 34.4 | ±1.8 | supercell, mesh and strain; the two theories |
| Volume expansion, quasi-harmonic over volume (10⁻⁶/K) | 35.2 | ±0.9 | the two theories; the fit's range |
| Grüneisen parameter, αBV/Cv | 1.05 | ±0.05 | supercell, mesh and strain; the two theories |
| Cp (J/(K mol of atoms)) | 20.48 | ±0.03 | supercell, mesh and strain; the expansion's bar |
| Vibrational entropy (J/(K mol of atoms)) | 24.28 | ±0.01 | supercell, mesh and strain |
| Static bulk modulus (GPa) | 73.0 | ±0.1 | supercell, mesh and strain |
| Bulk modulus, quasi-harmonic over volume (GPa) | 70.5 | ±1.0 | the fit's range |
| Cp (J/(g K)) | 0.429 | ±0.001 | supercell, mesh and strain; the expansion's bar |
| Debye temperature of the hot limit, from the mean square frequency (K) | 664 | not calculated | nothing |

The linear expansion of S8 at 300 K, to first order and in 10⁻⁶/K, is:

| Run | Along a | Along b | Along c | Least principal value | Middle | Greatest |
| --- | --- | --- | --- | --- | --- | --- |
| Main | 17.7 | 7.0 | 11.7 | 4.7 | 11.5 | 18.3 |
| Repeated with other settings | 14.8 | 7.7 | 11.4 | 6.0 | 11.1 | 15.7 |

As a test, six supercells were drawn from the harmonic phonons' own distribution of displacements, with zero-point motion. This is the rms force that the harmonic constants miss in them, as a share of the whole, at the first of 100, 300 and 600 K where it passes 40%. The test's supercell is smaller than the phonons', and has harmonic constants of its own. A large share need not shift an element's mean frequency much.

| T (K) | All atoms of S8 | Li | O | Na | S | Cu | Ag | In | Sn |
| --- | --- | --- | --- | --- | --- | --- | --- | --- | --- |
| 300 | 26% | 32% | 22% | 37% | 30% | 55% | 38% | 26% | 19% |
| 600 | 43% | 42% | 30% | 57% | 49% | 79% | 46% | 65% | 27% |

No bar covers anharmonicity beyond the quasi-harmonic level or the functional's error. In S8 43% of the rms force at 600 K isn't harmonic, so its values at that temperature and above are rough. For Cu in S8 55% of the rms force isn't harmonic at 300 K, so that element's motion is rough from there. No separate long-range electric term is added to the phonons, so the splitting of longitudinal from transverse optical modes is missing at Γ and rough near it. Values above room temperature assume that the phase survives.

The route over volume fits a parabola to the phonons' free energy and entropy. On the same volumes, other polynomials give:

| T (K) | Fit | Volume expansion (10⁻⁶/K) | Bulk modulus (GPa) |
| --- | --- | --- | --- |
| 300 | Parabola, as above | 35.2 | 70.5 |
| 300 | Cubic | 37.2 | 68.2 |
| 300 | Quartic | 38.3 | 68.6 |

So these quasi-harmonic values hang on the fit's order, which no bar covers. The higher orders also follow the noise more, so they don't replace the parabola's.

Further known sources of error: the form of the fit or interpolation.

## Powder patterns and thermal motion of polymorph S8

DFT here is VASP in r²SCAN+rVV10.

The phonons here are calculated in the learned interatomic potential that was used for the structure search.

A powder pattern is how a laboratory would recognise the phase. The lines' places follow from the cell by Bragg's law, λ = 2d sin θ, and their strengths from the structure factor F = Σ f·exp(−2π² g·U·g)·exp(2πi g·r), summed over the atoms. Here g is the reciprocal vector of length 1/d, r an atom's place, U its tensor of mean square displacements, and f its scattering strength. For X-rays f starts at the atomic number and falls with sin θ/λ, and for neutrons it's a fixed length, which doesn't grow with the atomic number. Both come from standard tables for neutral, natural atoms. The wavelength is set to λ = 1.5406 Å (copper Kα₁) throughout.

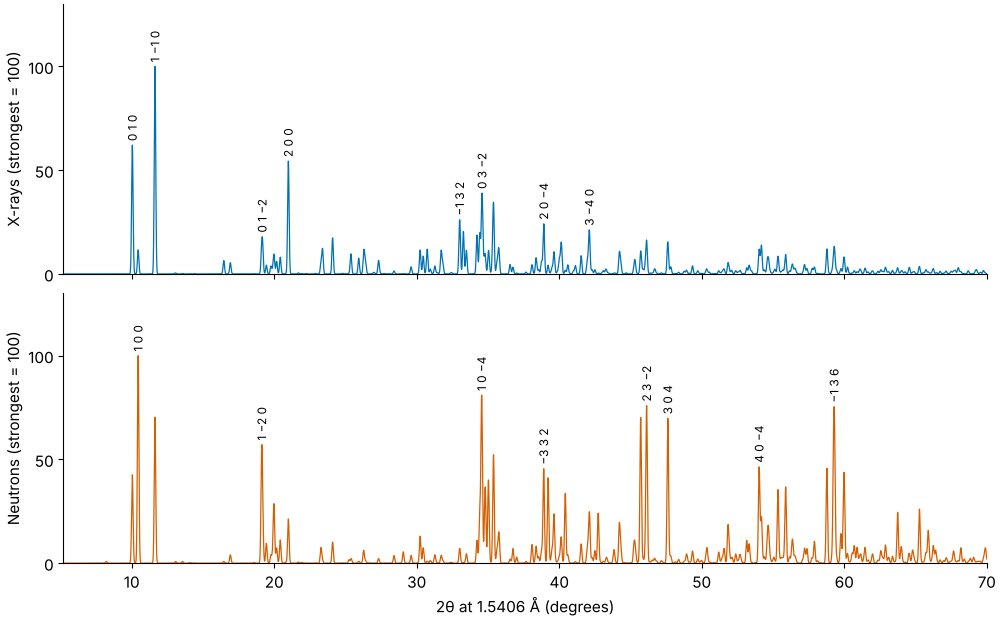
The calculated powder pattern of S8, for X-rays (top) and neutrons (bottom). Lines are given a full width of 0.12°, and some strong peaks are labelled, in the conventional cell of S8, by the reflection that adds the most at their top.

### Polymorph S8

DFT's static cell, in P1, has a = 9.001, b = 9.382 and c = 10.717 Å, with α = 90.1°, β = 92.1° and γ = 110.8°. The thermal strain comes from the learned potential's phonons in twelve strained cells. To first order it is the elastic compliance times Σ E·γ/V, where E is a mode's energy with its zero-point part, γ its Grüneisen tensor and V the volume. At 300 K that gives 0.65%, 0.39% and 0.51% along a, b and c. The cell then has a = 9.059, b = 9.419 and c = 10.772 Å, with α = 90.0°, β = 92.1° and γ = 110.9°, which is 1.5% larger in volume. The fractional coordinates are left as DFT's.

#### Thermal motion

An atom of mass m has U = Σ E·e·e*/(m·ω²), averaged over the mesh's wave vectors and summed over the branches, where E is a mode's energy with its zero-point part and e the atom's part of its eigenvector. These come from the learned potential's harmonic phonons, on a mesh of 8×6×6. A finite mesh misses a little of the longest waves' motion. At 300 K the distinct sites have the following, in Å², with B = 8π²U for the mean.

| Element and Wyckoff letter | x | y | z | Least U | Middle | Greatest | Mean U | B |
| --- | --- | --- | --- | --- | --- | --- | --- | --- |
| Li a | 0.0781 | 0.5351 | 0.4225 | 0.0098 | 0.0108 | 0.0293 | 0.0167 | 1.31 |
| Li a | 0.3978 | 0.6726 | 0.9211 | 0.0096 | 0.0123 | 0.0164 | 0.0127 | 1.01 |
| Li a | 0.0517 | 0.0415 | 0.1550 | 0.0096 | 0.0103 | 0.0193 | 0.0131 | 1.03 |
| Li a | 0.0723 | 0.5336 | 0.9201 | 0.0098 | 0.0105 | 0.0271 | 0.0158 | 1.25 |
| Li a | 0.4015 | 0.6729 | 0.4215 | 0.0101 | 0.0121 | 0.0174 | 0.0132 | 1.04 |
| Li a | 0.0555 | 0.0469 | 0.6553 | 0.0094 | 0.0099 | 0.0186 | 0.0126 | 1.00 |
| O a | 0.0746 | 0.7216 | 0.9964 | 0.0055 | 0.0057 | 0.0082 | 0.0064 | 0.51 |
| O a | 0.0678 | 0.5346 | 0.2375 | 0.0055 | 0.0057 | 0.0085 | 0.0066 | 0.52 |
| O a | 0.0671 | 0.8673 | 0.2462 | 0.0057 | 0.0060 | 0.0077 | 0.0064 | 0.51 |
| O a | 0.3478 | 0.9448 | 0.5775 | 0.0053 | 0.0057 | 0.0100 | 0.0070 | 0.55 |
| O a | 0.3346 | 0.6340 | 0.5964 | 0.0052 | 0.0060 | 0.0119 | 0.0077 | 0.61 |
| O a | 0.3354 | 0.8115 | 0.8228 | 0.0054 | 0.0057 | 0.0119 | 0.0076 | 0.60 |
| O a | 0.0990 | 0.2225 | 0.2551 | 0.0054 | 0.0058 | 0.0110 | 0.0074 | 0.58 |
| O a | 0.1071 | 0.0609 | 0.4863 | 0.0051 | 0.0056 | 0.0112 | 0.0073 | 0.58 |
| O a | 0.0911 | 0.3596 | 0.9992 | 0.0057 | 0.0060 | 0.0100 | 0.0072 | 0.57 |
| O a | 0.3819 | 0.3314 | 0.5854 | 0.0058 | 0.0060 | 0.0077 | 0.0065 | 0.51 |
| O a | 0.3709 | 0.1400 | 0.8508 | 0.0058 | 0.0059 | 0.0112 | 0.0076 | 0.60 |
| O a | 0.3617 | 0.4705 | 0.8311 | 0.0055 | 0.0060 | 0.0092 | 0.0069 | 0.54 |
| O a | 0.0700 | 0.7213 | 0.4966 | 0.0054 | 0.0055 | 0.0086 | 0.0065 | 0.51 |
| O a | 0.0644 | 0.5349 | 0.7358 | 0.0055 | 0.0057 | 0.0081 | 0.0065 | 0.51 |
| O a | 0.0798 | 0.8795 | 0.7446 | 0.0058 | 0.0058 | 0.0088 | 0.0068 | 0.54 |
| O a | 0.3469 | 0.9457 | 0.0800 | 0.0053 | 0.0057 | 0.0104 | 0.0071 | 0.56 |
| O a | 0.3379 | 0.6322 | 0.0989 | 0.0054 | 0.0058 | 0.0110 | 0.0074 | 0.58 |
| O a | 0.3343 | 0.8119 | 0.3236 | 0.0053 | 0.0057 | 0.0117 | 0.0076 | 0.60 |
| O a | 0.1004 | 0.2257 | 0.7533 | 0.0053 | 0.0057 | 0.0111 | 0.0074 | 0.58 |
| O a | 0.1035 | 0.0583 | 0.9844 | 0.0052 | 0.0057 | 0.0112 | 0.0074 | 0.58 |
| O a | 0.0952 | 0.3593 | 0.5000 | 0.0056 | 0.0061 | 0.0095 | 0.0071 | 0.56 |
| O a | 0.3702 | 0.3231 | 0.0847 | 0.0057 | 0.0058 | 0.0097 | 0.0071 | 0.56 |
| O a | 0.3689 | 0.1374 | 0.3499 | 0.0057 | 0.0059 | 0.0115 | 0.0077 | 0.61 |
| O a | 0.3640 | 0.4692 | 0.3299 | 0.0054 | 0.0060 | 0.0093 | 0.0069 | 0.54 |
| Na a | 0.5491 | 0.8482 | 0.6676 | 0.0113 | 0.0143 | 0.0414 | 0.0223 | 1.76 |
| Na a | 0.8868 | 0.1214 | 0.4028 | 0.0128 | 0.0189 | 0.0304 | 0.0207 | 1.63 |
| Na a | 0.5571 | 0.8597 | 0.1749 | 0.0126 | 0.0147 | 0.0349 | 0.0208 | 1.64 |
| Na a | 0.8815 | 0.1214 | 0.9041 | 0.0138 | 0.0197 | 0.0332 | 0.0223 | 1.76 |
| S a | 0.7251 | 0.1861 | 0.1433 | 0.0079 | 0.0090 | 0.0158 | 0.0109 | 0.86 |
| S a | 0.6920 | 0.8034 | 0.9202 | 0.0099 | 0.0108 | 0.0157 | 0.0122 | 0.96 |
| S a | 0.7232 | 0.1742 | 0.6391 | 0.0081 | 0.0089 | 0.0160 | 0.0110 | 0.87 |
| S a | 0.7008 | 0.8059 | 0.4128 | 0.0088 | 0.0097 | 0.0174 | 0.0120 | 0.95 |
| Cu a | 0.5995 | 0.5456 | 0.8385 | 0.0077 | 0.0119 | 0.0144 | 0.0113 | 0.89 |
| Cu a | 0.8342 | 0.7532 | 0.2552 | 0.0076 | 0.0124 | 0.0245 | 0.0148 | 1.17 |
| Cu a | 0.8475 | 0.6850 | 0.0090 | 0.0075 | 0.0346 | 0.0639 | 0.0353 | 2.79 |
| Cu a | 0.5870 | 0.5174 | 0.5936 | 0.0083 | 0.0109 | 0.0199 | 0.0130 | 1.03 |
| Cu a | 0.6021 | 0.5467 | 0.3492 | 0.0076 | 0.0097 | 0.0125 | 0.0099 | 0.78 |
| Cu a | 0.8335 | 0.6544 | 0.4999 | 0.0073 | 0.0159 | 0.0197 | 0.0143 | 1.13 |
| Ag a | 0.7203 | 0.3692 | 0.9653 | 0.0102 | 0.0150 | 0.0281 | 0.0178 | 1.40 |
| Ag a | 0.8155 | 0.7509 | 0.7236 | 0.0080 | 0.0137 | 0.0216 | 0.0144 | 1.14 |
| Ag a | 0.5859 | 0.5618 | 0.1018 | 0.0097 | 0.0172 | 0.0208 | 0.0159 | 1.26 |
| Ag a | 0.7159 | 0.3513 | 0.4593 | 0.0109 | 0.0140 | 0.0286 | 0.0178 | 1.41 |
| In a | 0.8117 | 0.4682 | 0.2285 | 0.0066 | 0.0096 | 0.0154 | 0.0105 | 0.83 |
| In a | 0.4462 | 0.1548 | 0.6699 | 0.0056 | 0.0064 | 0.0078 | 0.0066 | 0.52 |
| In a | 0.8073 | 0.4528 | 0.7276 | 0.0066 | 0.0094 | 0.0126 | 0.0095 | 0.75 |
| In a | 0.4464 | 0.1582 | 0.1690 | 0.0055 | 0.0065 | 0.0074 | 0.0064 | 0.51 |
| Sn a | 0.1966 | 0.7485 | 0.1650 | 0.0038 | 0.0039 | 0.0059 | 0.0045 | 0.36 |
| Sn a | 0.2103 | 0.9229 | 0.4122 | 0.0037 | 0.0039 | 0.0066 | 0.0047 | 0.37 |
| Sn a | 0.2378 | 0.2663 | 0.9149 | 0.0038 | 0.0041 | 0.0067 | 0.0049 | 0.38 |
| Sn a | 0.2100 | 0.4196 | 0.1668 | 0.0037 | 0.0041 | 0.0068 | 0.0049 | 0.38 |
| Sn a | 0.1947 | 0.7499 | 0.6645 | 0.0039 | 0.0040 | 0.0060 | 0.0046 | 0.36 |
| Sn a | 0.2137 | 0.9248 | 0.9118 | 0.0037 | 0.0039 | 0.0068 | 0.0048 | 0.38 |
| Sn a | 0.2413 | 0.2673 | 0.4153 | 0.0038 | 0.0041 | 0.0065 | 0.0048 | 0.38 |
| Sn a | 0.2137 | 0.4243 | 0.6672 | 0.0037 | 0.0041 | 0.0061 | 0.0046 | 0.37 |

| T (K) | Mean U of Li | Mean U of O | Mean U of Na | Mean U of S | Mean U of Cu | Mean U of Ag | Mean U of In | Mean U of Sn |
| --- | --- | --- | --- | --- | --- | --- | --- | --- |
| 0 | 0.0071 | 0.0029 | 0.0055 | 0.0030 | 0.0027 | 0.0021 | 0.0014 | 0.0010 |
| 100 | 0.0081 | 0.0038 | 0.0086 | 0.0048 | 0.0060 | 0.0058 | 0.0030 | 0.0018 |
| 200 | 0.0107 | 0.0053 | 0.0148 | 0.0080 | 0.0111 | 0.0111 | 0.0056 | 0.0032 |
| 300 | 0.0140 | 0.0071 | 0.0215 | 0.0115 | 0.0165 | 0.0165 | 0.0083 | 0.0047 |
| 400 | 0.0177 | 0.0090 | 0.0283 | 0.0151 | 0.0218 | 0.0219 | 0.0110 | 0.0062 |
| 600 | 0.0253 | 0.0130 | 0.0421 | 0.0224 | 0.0326 | 0.0328 | 0.0164 | 0.0093 |
| 900 | 0.0372 | 0.0192 | 0.0630 | 0.0334 | 0.0488 | 0.0491 | 0.0245 | 0.0139 |

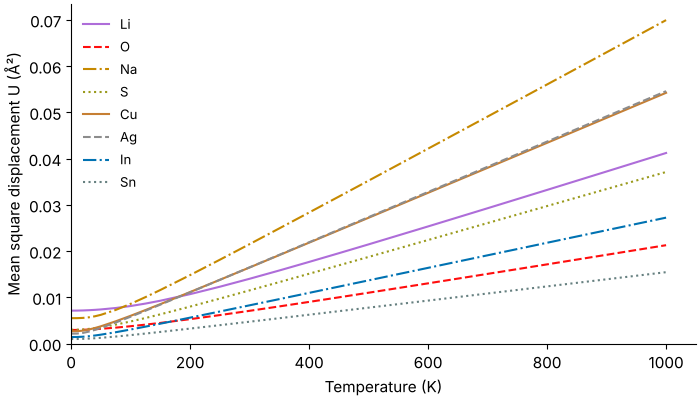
The harmonic mean square displacement along one direction in S8, averaged over directions and over each element's atoms. What remains at 0 K is zero-point motion.

#### The strongest X-ray line, worked through

For 1 −1 0, d = 7.6007 Å, so 2θ = 11.63° and sin θ/λ = 0.0658 per Å. Each element's sum is over its atoms in the calculated cell of 60, and holds their phases and thermal factors.

| Element | f (electrons) | Sum, real part | Imaginary part |
| --- | --- | --- | --- |
| Li | 2.55 | −0.226 | −2.360 |
| O | 7.66 | 0.118 | 0.584 |
| Na | 10.33 | −0.466 | −3.872 |
| S | 15.14 | −0.368 | −1.798 |
| Cu | 28.09 | 4.594 | 3.321 |
| Ag | 45.56 | 0.651 | 2.092 |
| In | 47.32 | −1.655 | 3.553 |
| Sn | 48.24 | 0.104 | 0.324 |

Adding f times each sum gives |F| = 312.8 electrons. The line's strength is |F|² times the number of equivalent reflections, 2, times the Lorentz and polarisation factor (1 + cos²2θ)/(sin²θ·cos θ) = 191.7. Neutrons have the same form without the factor 1 + cos²2θ.

#### Lines

From 2θ = 3.1° to 70°, 260 distinct reflections reach 1% of the strongest for X-rays or for neutrons. These are the 150 strongest. Reflections that overlap are listed apart.

| h k l | d (Å) | 2θ (°) | Equivalents | X-ray F (electrons) | X-ray strength (strongest = 100) | Neutron F (fm) | Neutron strength (strongest = 100) |
| --- | --- | --- | --- | --- | --- | --- | --- |
| 0 1 0 | 8.7997 | 10.04 | 2 | 212.4 | 62.0 | 36.0 | 42.5 |
| 1 0 0 | 8.4575 | 10.45 | 2 | 95.6 | 11.6 | 57.4 | 100.0 |
| 1 −1 0 | 7.6007 | 11.63 | 2 | 312.8 | 100.0 | 53.5 | 70.2 |
| 0 0 2 | 5.3814 | 16.46 | 2 | 113.3 | 6.5 | 8.4 | 0.9 |
| 1 1 0 | 5.2358 | 16.92 | 2 | 106.7 | 5.4 | 18.5 | 4.0 |
| 1 −2 0 | 4.6390 | 19.12 | 2 | 163.7 | 9.9 | 71.0 | 46.5 |
| 0 1 −2 | 4.6223 | 19.19 | 2 | 170.6 | 10.7 | 46.0 | 19.3 |
| 0 1 2 | 4.5603 | 19.45 | 2 | 108.4 | 4.2 | 32.7 | 9.5 |
| 2 −1 0 | 4.4871 | 19.77 | 2 | 104.0 | 3.7 | 21.4 | 4.0 |
| 1 0 2 | 4.4595 | 19.89 | 2 | 71.3 | 1.7 | 20.5 | 3.6 |
| −1 1 2 | 4.4408 | 19.98 | 2 | 163.8 | 9.1 | 57.2 | 27.7 |
| 0 2 0 | 4.3998 | 20.17 | 2 | 135.2 | 6.1 | 29.8 | 7.4 |
| 1 −1 2 | 4.3448 | 20.42 | 2 | 158.1 | 8.1 | 37.1 | 11.2 |
| 2 0 0 | 4.2288 | 20.99 | 2 | 421.5 | 54.3 | 52.6 | 21.3 |
| 1 1 −2 | 3.8182 | 23.28 | 2 | 141.6 | 4.9 | 34.3 | 7.4 |
| 2 −2 0 | 3.8003 | 23.39 | 2 | 220.2 | 11.8 | 14.3 | 1.3 |
| 1 1 2 | 3.6905 | 24.10 | 2 | 275.1 | 17.4 | 41.6 | 10.2 |
| −2 1 2 | 3.5074 | 25.37 | 2 | 195.0 | 7.8 | 7.8 | 0.3 |
| 1 2 0 | 3.4339 | 25.93 | 2 | 180.7 | 6.4 | 8.8 | 0.4 |
| 2 −1 2 | 3.3883 | 26.28 | 2 | 210.7 | 8.5 | 30.8 | 4.7 |
| 0 2 2 | 3.3812 | 26.34 | 2 | 150.2 | 4.3 | 7.6 | 0.3 |
| 2 1 0 | 3.3709 | 26.42 | 2 | 155.5 | 4.6 | 14.4 | 1.0 |
| 2 0 2 | 3.2617 | 27.32 | 2 | 187.0 | 6.2 | 21.6 | 2.2 |
| 1 −3 0 | 3.1395 | 28.41 | 2 | 86.6 | 1.2 | 29.2 | 3.7 |
| 2 −2 2 | 3.0710 | 29.05 | 2 | 31.4 | 0.2 | 36.4 | 5.5 |
| 3 −1 0 | 3.0154 | 29.60 | 2 | 144.2 | 3.1 | 27.6 | 3.0 |
| 2 −3 0 | 2.9534 | 30.24 | 2 | 285.5 | 11.6 | 58.3 | 13.0 |
| 0 3 0 | 2.9332 | 30.45 | 2 | 177.9 | 4.4 | 36.2 | 4.9 |
| 1 2 −2 | 2.9326 | 30.46 | 2 | 170.3 | 4.0 | 24.8 | 2.3 |
| 2 1 −2 | 2.9069 | 30.73 | 2 | 294.5 | 11.9 | 15.2 | 0.9 |
| 1 2 2 | 2.8584 | 31.27 | 2 | 167.5 | 3.7 | 32.0 | 3.7 |
| 3 0 0 | 2.8192 | 31.71 | 2 | 290.0 | 10.8 | 31.9 | 3.6 |
| 2 1 2 | 2.8091 | 31.83 | 2 | 198.7 | 5.0 | 16.5 | 0.9 |
| 1 −3 2 | 2.7133 | 32.99 | 2 | 290.1 | 9.9 | 25.3 | 2.1 |
| −1 3 2 | 2.7103 | 33.02 | 2 | 390.4 | 17.9 | 40.9 | 5.4 |
| 0 0 4 | 2.6907 | 33.27 | 2 | 420.5 | 20.4 | 10.1 | 0.3 |
| −3 1 2 | 2.6742 | 33.48 | 2 | 315.2 | 11.3 | 37.9 | 4.5 |
| 2 2 0 | 2.6179 | 34.22 | 2 | 414.9 | 18.7 | 60.2 | 11.0 |
| −2 3 2 | 2.6033 | 34.42 | 2 | 424.7 | 19.3 | 89.4 | 23.9 |
| 1 0 −4 | 2.5945 | 34.54 | 2 | 201.6 | 4.3 | 128.8 | 49.4 |
| 0 3 −2 | 2.5921 | 34.58 | 2 | 520.2 | 28.7 | 107.3 | 34.2 |
| 3 −1 2 | 2.5890 | 34.62 | 2 | 285.6 | 8.6 | 23.2 | 1.6 |
| 0 1 −4 | 2.5841 | 34.69 | 2 | 186.1 | 3.6 | 24.5 | 1.8 |
| −3 2 2 | 2.5780 | 34.77 | 2 | 200.6 | 4.2 | 55.5 | 9.1 |
| 2 −3 2 | 2.5752 | 34.81 | 2 | 233.7 | 5.7 | 99.8 | 29.3 |
| 0 1 4 | 2.5623 | 34.99 | 2 | 97.0 | 1.0 | 44.6 | 5.8 |
| 0 3 2 | 2.5592 | 35.03 | 2 | 300.6 | 9.3 | 110.9 | 35.7 |
| 3 0 −2 | 2.5397 | 35.31 | 2 | 248.5 | 6.3 | 27.1 | 2.1 |
| 1 0 4 | 2.5347 | 35.38 | 2 | 499.1 | 25.1 | 126.2 | 45.4 |
| 3 −3 0 | 2.5336 | 35.40 | 2 | 274.3 | 7.6 | 47.3 | 6.4 |
| 1 −1 4 | 2.5182 | 35.62 | 2 | 226.3 | 5.1 | 45.6 | 5.8 |
| 3 −2 2 | 2.5115 | 35.72 | 2 | 242.7 | 5.8 | 43.6 | 5.3 |
| 1 3 0 | 2.5082 | 35.77 | 2 | 286.3 | 8.1 | 63.1 | 11.1 |
| 3 0 2 | 2.4568 | 36.54 | 2 | 205.0 | 3.9 | 24.3 | 1.6 |
| 3 1 0 | 2.4435 | 36.75 | 2 | 184.9 | 3.2 | 50.5 | 6.8 |
| 1 1 −4 | 2.4270 | 37.01 | 2 | 64.7 | 0.4 | 33.1 | 2.9 |
| 1 1 4 | 2.3608 | 38.09 | 2 | 206.6 | 3.7 | 57.9 | 8.4 |
| −2 1 4 | 2.3442 | 38.37 | 2 | 276.9 | 6.5 | 50.9 | 6.4 |
| −1 2 4 | 2.3337 | 38.55 | 2 | 160.2 | 2.1 | 36.1 | 3.2 |
| 1 −2 4 | 2.3214 | 38.76 | 2 | 212.0 | 3.7 | 34.8 | 2.9 |
| −3 3 2 | 2.3130 | 38.91 | 2 | 239.4 | 4.7 | 130.1 | 40.6 |
| 2 0 −4 | 2.3128 | 38.91 | 2 | 430.6 | 15.2 | 20.3 | 1.0 |
| 0 2 −4 | 2.3112 | 38.94 | 2 | 242.7 | 4.8 | 43.4 | 4.5 |
| 1 3 −2 | 2.2954 | 39.22 | 2 | 220.7 | 3.9 | 131.6 | 40.9 |
| 0 2 4 | 2.2801 | 39.49 | 2 | 199.1 | 3.1 | 53.0 | 6.6 |
| 2 −1 4 | 2.2727 | 39.62 | 2 | 303.8 | 7.3 | 91.1 | 19.2 |
| 3 −3 2 | 2.2720 | 39.64 | 2 | 203.8 | 3.3 | 42.1 | 4.1 |
| 1 3 2 | 2.2519 | 40.00 | 2 | 287.2 | 6.3 | 27.7 | 1.8 |
| 4 −1 0 | 2.2459 | 40.12 | 2 | 336.3 | 8.6 | 64.3 | 9.4 |
| 4 −2 0 | 2.2436 | 40.16 | 2 | 321.6 | 7.9 | 42.8 | 4.1 |
| 2 0 4 | 2.2297 | 40.42 | 2 | 154.1 | 1.8 | 122.4 | 33.5 |
| −2 2 4 | 2.2204 | 40.60 | 2 | 241.4 | 4.3 | 42.2 | 3.9 |
| 3 1 2 | 2.1927 | 41.13 | 2 | 235.1 | 4.0 | 18.0 | 0.7 |
| 2 −2 4 | 2.1724 | 41.54 | 2 | 352.2 | 8.8 | 65.7 | 9.2 |
| 1 −4 2 | 2.1516 | 41.96 | 2 | 276.1 | 5.3 | 51.5 | 5.6 |
| 1 2 −4 | 2.1476 | 42.04 | 2 | 227.1 | 3.6 | 49.4 | 5.1 |
| 3 −4 0 | 2.1445 | 42.10 | 2 | 406.8 | 11.4 | 69.7 | 10.1 |
| −1 4 2 | 2.1438 | 42.12 | 2 | 212.7 | 3.1 | 36.2 | 2.7 |
| 2 1 −4 | 2.1430 | 42.13 | 2 | 299.1 | 6.1 | 73.4 | 11.2 |
| 2 −4 2 | 2.1253 | 42.50 | 2 | 173.0 | 2.0 | 54.2 | 6.0 |
| 4 0 0 | 2.1144 | 42.73 | 2 | 78.9 | 0.4 | 108.8 | 24.0 |
| 3 2 0 | 2.0629 | 43.85 | 2 | 49.4 | 0.2 | 50.9 | 5.0 |
| 0 4 −2 | 2.0472 | 44.20 | 2 | 274.6 | 4.6 | 69.1 | 9.1 |
| −3 1 4 | 2.0466 | 44.22 | 2 | 238.5 | 3.5 | 58.8 | 6.6 |
| −1 3 4 | 2.0418 | 44.33 | 2 | 234.7 | 3.4 | 52.4 | 5.2 |
| −3 4 2 | 2.0032 | 45.23 | 2 | 163.9 | 1.6 | 57.1 | 6.0 |
| −3 2 4 | 1.9999 | 45.31 | 2 | 287.9 | 4.8 | 56.3 | 5.8 |
| −4 3 2 | 1.9832 | 45.71 | 2 | 409.6 | 9.6 | 193.9 | 67.8 |
| 3 −4 2 | 1.9814 | 45.76 | 2 | 185.6 | 2.0 | 40.0 | 2.9 |
| 0 3 4 | 1.9680 | 46.09 | 2 | 301.9 | 5.1 | 76.8 | 10.5 |
| 2 3 −2 | 1.9660 | 46.13 | 2 | 433.1 | 10.5 | 191.9 | 65.4 |
| 1 4 0 | 1.9651 | 46.16 | 2 | 200.8 | 2.2 | 42.1 | 3.2 |
| 3 0 4 | 1.9084 | 47.61 | 2 | 479.7 | 12.0 | 190.6 | 61.1 |
| 4 1 0 | 1.9072 | 47.64 | 2 | 180.1 | 1.7 | 70.8 | 8.4 |
| 4 −4 0 | 1.9002 | 47.83 | 2 | 247.2 | 3.1 | 42.4 | 3.0 |
| 2 2 4 | 1.8452 | 49.35 | 2 | 252.6 | 3.1 | 54.4 | 4.7 |
| 1 3 4 | 1.8123 | 50.31 | 2 | 187.2 | 1.6 | 48.2 | 3.6 |
| 5 −2 0 | 1.8098 | 50.38 | 2 | 161.2 | 1.2 | 57.2 | 5.0 |
| 5 −1 0 | 1.7832 | 51.19 | 2 | 174.6 | 1.3 | 55.9 | 4.7 |
| 1 −4 4 | 1.7711 | 51.56 | 2 | 223.1 | 2.2 | 67.4 | 6.7 |
| 1 −5 2 | 1.7622 | 51.84 | 2 | 153.7 | 1.0 | 60.2 | 5.3 |
| −2 4 4 | 1.7622 | 51.84 | 2 | 230.9 | 2.3 | 72.0 | 7.6 |
| 0 5 0 | 1.7599 | 51.91 | 2 | 182.9 | 1.4 | 55.0 | 4.4 |
| 3 3 0 | 1.7453 | 52.38 | 2 | 189.5 | 1.5 | 54.9 | 4.3 |
| 1 −1 6 | 1.7369 | 52.65 | 2 | 163.8 | 1.1 | 45.7 | 3.0 |
| −3 5 2 | 1.7218 | 53.15 | 2 | 270.7 | 3.0 | 86.7 | 10.5 |
| 2 4 0 | 1.7169 | 53.31 | 2 | 280.7 | 3.2 | 73.1 | 7.4 |
| 5 −2 2 | 1.6965 | 54.01 | 2 | 137.3 | 0.7 | 53.5 | 3.9 |
| 4 0 −4 | 1.6961 | 54.02 | 2 | 514.0 | 10.3 | 170.8 | 39.8 |
| 4 −2 4 | 1.6942 | 54.09 | 2 | 216.4 | 1.8 | 64.8 | 5.7 |
| 5 0 0 | 1.6915 | 54.18 | 2 | 340.8 | 4.5 | 17.3 | 0.4 |
| −5 3 2 | 1.6914 | 54.18 | 2 | 389.6 | 5.9 | 107.8 | 15.8 |
| −3 4 4 | 1.6902 | 54.23 | 2 | 177.2 | 1.2 | 53.3 | 3.9 |
| 1 1 6 | 1.6795 | 54.60 | 2 | 300.8 | 3.4 | 61.4 | 5.1 |
| 4 −5 0 | 1.6787 | 54.63 | 2 | 224.8 | 1.9 | 62.2 | 5.2 |
| 3 3 −2 | 1.6770 | 54.69 | 2 | 380.5 | 5.5 | 97.5 | 12.7 |
| 5 −3 2 | 1.6588 | 55.34 | 2 | 466.1 | 8.0 | 162.5 | 34.7 |
| 2 −1 6 | 1.6459 | 55.81 | 2 | 202.5 | 1.5 | 52.3 | 3.5 |
| 3 3 2 | 1.6438 | 55.89 | 2 | 494.5 | 8.8 | 165.7 | 35.5 |
| 5 0 −2 | 1.6326 | 56.30 | 2 | 244.3 | 2.1 | 56.8 | 4.1 |
| 4 0 4 | 1.6308 | 56.37 | 2 | 319.2 | 3.6 | 85.3 | 9.3 |
| 3 2 4 | 1.6089 | 57.21 | 2 | 208.3 | 1.5 | 56.1 | 3.9 |
| 1 4 −4 | 1.6046 | 57.38 | 2 | 275.8 | 2.6 | 74.4 | 6.9 |
| 4 2 2 | 1.5913 | 57.90 | 2 | 310.4 | 3.2 | 91.9 | 10.3 |
| 2 −6 0 | 1.5698 | 58.77 | 2 | 491.3 | 7.8 | 189.5 | 42.9 |
| 1 −3 6 | 1.5584 | 59.25 | 2 | 482.6 | 7.4 | 199.1 | 46.8 |
| −1 3 6 | 1.5567 | 59.32 | 2 | 543.5 | 9.3 | 203.9 | 49.0 |
| 3 −6 0 | 1.5463 | 59.76 | 2 | 260.4 | 2.1 | 106.0 | 13.1 |
| −2 3 6 | 1.5420 | 59.94 | 2 | 248.6 | 1.9 | 115.5 | 15.5 |
| 0 3 −6 | 1.5408 | 59.99 | 2 | 324.7 | 3.2 | 119.7 | 16.6 |
| 1 −6 0 | 1.5405 | 60.00 | 2 | 312.2 | 3.0 | 118.2 | 16.2 |
| 2 −3 6 | 1.5245 | 60.70 | 2 | 219.0 | 1.4 | 81.6 | 7.6 |
| 0 3 6 | 1.5201 | 60.89 | 2 | 177.9 | 0.9 | 75.2 | 6.4 |
| −5 1 4 | 1.5142 | 61.16 | 2 | 194.1 | 1.1 | 57.2 | 3.7 |
| 6 −2 0 | 1.5077 | 61.45 | 2 | 236.3 | 1.6 | 66.2 | 4.9 |
| 6 −3 0 | 1.4957 | 62.00 | 2 | 99.1 | 0.3 | 54.7 | 3.3 |
| 6 −1 0 | 1.4765 | 62.89 | 2 | 205.4 | 1.2 | 64.3 | 4.5 |
| 5 0 −4 | 1.4588 | 63.74 | 2 | 303.5 | 2.5 | 149.9 | 23.8 |
| 4 2 −4 | 1.4534 | 64.01 | 2 | 161.9 | 0.7 | 67.1 | 4.7 |
| 6 −2 2 | 1.4377 | 64.80 | 2 | 144.8 | 0.5 | 68.9 | 4.9 |
| −5 4 4 | 1.4286 | 65.26 | 2 | 214.4 | 1.2 | 58.9 | 3.6 |
| 6 −3 2 | 1.4282 | 65.28 | 2 | 258.7 | 1.7 | 137.1 | 19.2 |
| 3 1 6 | 1.4197 | 65.72 | 2 | 244.2 | 1.5 | 55.3 | 3.1 |
| 4 3 2 | 1.4164 | 65.89 | 2 | 192.1 | 0.9 | 122.5 | 15.2 |
| 6 0 0 | 1.4096 | 66.25 | 2 | 192.6 | 0.9 | 77.9 | 6.1 |
| 5 0 4 | 1.4067 | 66.40 | 2 | 87.1 | 0.2 | 77.5 | 6.0 |
| 6 −4 2 | 1.3834 | 67.67 | 2 | 227.9 | 1.2 | 75.7 | 5.6 |
| 5 1 −4 | 1.3743 | 68.18 | 2 | 203.2 | 1.0 | 86.8 | 7.3 |
| 0 0 8 | 1.3454 | 69.86 | 2 | 104.3 | 0.2 | 63.5 | 3.8 |
| −3 6 4 | 1.3443 | 69.92 | 2 | 124.2 | 0.3 | 74.1 | 5.1 |

### Limits

As a test, six supercells were drawn from the harmonic phonons' own distribution of displacements, with zero-point motion. This is the rms force that the harmonic constants miss in them, as a share of the whole, at the first of 100, 300 and 600 K where it passes 40%. The test's supercell is smaller than the phonons', and has harmonic constants of its own. A large share need not shift an element's mean frequency much.

| T (K) | All atoms of S8 | Li | O | Na | S | Cu | Ag | In | Sn |
| --- | --- | --- | --- | --- | --- | --- | --- | --- | --- |
| 300 | 26% | 32% | 22% | 37% | 30% | 55% | 38% | 26% | 19% |
| 600 | 43% | 42% | 30% | 57% | 49% | 79% | 46% | 65% | 27% |

Texture, absorption, anomalous scattering and diffuse scattering are left out. Neutrons are strongly absorbed by natural In, and that absorption is left out. In S8 43% of the rms force at 600 K isn't harmonic, so its values at that temperature and above are rough. For Cu in S8 55% of the rms force isn't harmonic at 300 K, so that element's motion is rough from there. No separate long-range electric term is added to the phonons, so the splitting of longitudinal from transverse optical modes is missing at Γ and rough near it.

## Local structure and the atoms' vibrations of polymorph S8

The phonons here are calculated in the learned interatomic potential that was used for the structure search.

Total scattering and X-ray absorption fine structure see distances between atoms, blurred by vibration. Neighbours tend to move together, so the blur is less than their separate motions would give. For two atoms joined by the unit vector d, the mean square relative displacement is σ² = d·U₁·d + d·U₂·d − 2⟨(d·u₁)(d·u₂)⟩, where U is an atom's own mean square displacement and the last term is summed over all the phonons with their phases.

### Polymorph S8

The phonons are the learned potential's, from a supercell of 2880 atoms and a mesh of 8×6×6 wave vectors. Distances are those of its static structure, with no thermal expansion.

#### Near contacts

Each row is a set of contacts that symmetry makes equal, in the first shell of its two elements. Two elements are listed if their shortest distance is within 1.25 times the larger of their nearest-neighbour distances. A shell ends at the widest gap in their distances that begins within 1.35 times the shortest. σ² is in Å². The last column is the share of the two atoms' separate motion at 300 K that their moving together removes.

| Pair | Length (Å) | In the primitive cell | σ² at 20 K | σ² at 100 K | σ² at 200 K | σ² at 300 K | σ² at 450 K | σ² at 600 K | Correlation |
| --- | --- | --- | --- | --- | --- | --- | --- | --- | --- |
| Li–O | 1.876 | 1 | 0.0063 | 0.0064 | 0.0068 | 0.0076 | 0.0095 | 0.0117 | 52% |
| Li–O | 1.880 | 1 | 0.0065 | 0.0065 | 0.0070 | 0.0079 | 0.0099 | 0.0122 | 52% |
| Li–O | 1.890 | 1 | 0.0065 | 0.0066 | 0.0070 | 0.0080 | 0.0100 | 0.0124 | 50% |
| Li–O | 1.890 | 1 | 0.0066 | 0.0067 | 0.0071 | 0.0081 | 0.0101 | 0.0125 | 52% |
| Li–O | 1.894 | 1 | 0.0067 | 0.0068 | 0.0073 | 0.0084 | 0.0106 | 0.0131 | 49% |
| Li–O | 1.896 | 1 | 0.0067 | 0.0068 | 0.0072 | 0.0083 | 0.0104 | 0.0128 | 51% |
| Li–O | 1.903 | 1 | 0.0069 | 0.0069 | 0.0075 | 0.0086 | 0.0109 | 0.0135 | 50% |
| Li–O | 1.908 | 1 | 0.0069 | 0.0070 | 0.0076 | 0.0088 | 0.0112 | 0.0139 | 49% |
| Li–O | 1.912 | 1 | 0.0070 | 0.0071 | 0.0077 | 0.0089 | 0.0114 | 0.0141 | 47% |
| Li–O | 1.931 | 1 | 0.0071 | 0.0071 | 0.0077 | 0.0089 | 0.0113 | 0.0141 | 48% |
| Li–O | 1.940 | 1 | 0.0072 | 0.0073 | 0.0079 | 0.0092 | 0.0117 | 0.0146 | 48% |
| Li–O | 1.945 | 1 | 0.0074 | 0.0075 | 0.0083 | 0.0097 | 0.0125 | 0.0156 | 44% |
| Li–O | 1.978 | 1 | 0.0079 | 0.0080 | 0.0088 | 0.0104 | 0.0136 | 0.0171 | 42% |
| Li–O | 1.981 | 1 | 0.0081 | 0.0082 | 0.0093 | 0.0111 | 0.0146 | 0.0185 | 39% |
| Li–O | 1.991 | 1 | 0.0081 | 0.0082 | 0.0092 | 0.0110 | 0.0144 | 0.0182 | 40% |
| Li–O | 1.995 | 1 | 0.0082 | 0.0085 | 0.0096 | 0.0116 | 0.0153 | 0.0194 | 36% |
| Li–O | 2.043 | 1 | 0.0096 | 0.0099 | 0.0117 | 0.0147 | 0.0199 | 0.0254 | 32% |
| Li–O | 2.059 | 1 | 0.0099 | 0.0104 | 0.0126 | 0.0159 | 0.0218 | 0.0280 | 30% |
| Li–S | 2.475 | 1 | 0.0086 | 0.0092 | 0.0115 | 0.0147 | 0.0203 | 0.0262 | 42% |
| Li–S | 2.530 | 1 | 0.0092 | 0.0100 | 0.0129 | 0.0168 | 0.0234 | 0.0303 | 33% |
| Na–O | 2.343 | 1 | 0.0061 | 0.0067 | 0.0091 | 0.0121 | 0.0170 | 0.0222 | 45% |
| Na–O | 2.376 | 1 | 0.0068 | 0.0079 | 0.0112 | 0.0152 | 0.0217 | 0.0284 | 40% |
| Na–O | 2.394 | 1 | 0.0071 | 0.0083 | 0.0120 | 0.0165 | 0.0236 | 0.0310 | 37% |
| Na–O | 2.441 | 1 | 0.0070 | 0.0083 | 0.0119 | 0.0164 | 0.0234 | 0.0307 | 32% |
| Na–O | 2.468 | 1 | 0.0079 | 0.0100 | 0.0154 | 0.0215 | 0.0312 | 0.0410 | 25% |
| Na–O | 2.478 | 1 | 0.0071 | 0.0087 | 0.0127 | 0.0174 | 0.0250 | 0.0328 | 21% |
| Na–O | 2.488 | 1 | 0.0088 | 0.0122 | 0.0196 | 0.0278 | 0.0406 | 0.0535 | 19% |
| Na–O | 2.503 | 1 | 0.0093 | 0.0136 | 0.0225 | 0.0322 | 0.0471 | 0.0623 | 18% |
| Na–O | 2.511 | 1 | 0.0075 | 0.0091 | 0.0135 | 0.0186 | 0.0268 | 0.0352 | 18% |
| Na–O | 2.520 | 1 | 0.0086 | 0.0116 | 0.0183 | 0.0259 | 0.0378 | 0.0499 | 17% |
| Na–O | 2.548 | 1 | 0.0083 | 0.0108 | 0.0169 | 0.0238 | 0.0345 | 0.0455 | 14% |
| Na–O | 2.552 | 1 | 0.0082 | 0.0107 | 0.0168 | 0.0236 | 0.0343 | 0.0452 | 12% |
| Cu–O | 1.952 | 1 | 0.0029 | 0.0031 | 0.0037 | 0.0046 | 0.0061 | 0.0078 | 70% |
| Cu–O | 1.987 | 1 | 0.0032 | 0.0035 | 0.0042 | 0.0053 | 0.0071 | 0.0091 | 66% |
| Cu–O | 2.001 | 1 | 0.0031 | 0.0033 | 0.0039 | 0.0049 | 0.0066 | 0.0084 | 67% |
| Cu–O | 2.002 | 1 | 0.0032 | 0.0035 | 0.0042 | 0.0053 | 0.0072 | 0.0092 | 65% |
| Cu–O | 2.018 | 1 | 0.0033 | 0.0036 | 0.0044 | 0.0056 | 0.0076 | 0.0098 | 61% |
| Cu–O | 2.060 | 1 | 0.0039 | 0.0044 | 0.0057 | 0.0074 | 0.0103 | 0.0134 | 56% |
| Ag–O | 2.243 | 1 | 0.0033 | 0.0037 | 0.0048 | 0.0062 | 0.0086 | 0.0111 | 64% |
| Ag–O | 2.422 | 1 | 0.0048 | 0.0073 | 0.0115 | 0.0163 | 0.0236 | 0.0312 | 45% |
| Ag–O | 2.595 | 1 | 0.0052 | 0.0091 | 0.0153 | 0.0220 | 0.0323 | 0.0426 | 12% |
| In–O | 2.055 | 1 | 0.0022 | 0.0023 | 0.0025 | 0.0029 | 0.0037 | 0.0046 | 77% |
| In–O | 2.060 | 1 | 0.0023 | 0.0023 | 0.0026 | 0.0030 | 0.0038 | 0.0048 | 77% |
| In–O | 2.071 | 1 | 0.0023 | 0.0023 | 0.0026 | 0.0031 | 0.0039 | 0.0049 | 74% |
| In–O | 2.075 | 1 | 0.0023 | 0.0024 | 0.0026 | 0.0031 | 0.0040 | 0.0050 | 74% |
| In–O | 2.083 | 1 | 0.0024 | 0.0024 | 0.0027 | 0.0032 | 0.0041 | 0.0052 | 73% |
| In–O | 2.115 | 1 | 0.0026 | 0.0027 | 0.0030 | 0.0036 | 0.0048 | 0.0060 | 70% |
| In–O | 2.154 | 1 | 0.0027 | 0.0028 | 0.0033 | 0.0041 | 0.0055 | 0.0069 | 69% |
| In–O | 2.156 | 1 | 0.0027 | 0.0029 | 0.0034 | 0.0042 | 0.0056 | 0.0071 | 68% |
| Sn–O | 2.007 | 1 | 0.0021 | 0.0021 | 0.0022 | 0.0025 | 0.0031 | 0.0038 | 75% |
| Sn–O | 2.011 | 1 | 0.0021 | 0.0022 | 0.0023 | 0.0026 | 0.0032 | 0.0040 | 74% |
| Sn–O | 2.011 | 1 | 0.0022 | 0.0022 | 0.0023 | 0.0026 | 0.0032 | 0.0040 | 73% |
| Sn–O | 2.012 | 1 | 0.0021 | 0.0021 | 0.0023 | 0.0026 | 0.0032 | 0.0039 | 75% |
| Sn–O | 2.016 | 1 | 0.0022 | 0.0022 | 0.0023 | 0.0026 | 0.0033 | 0.0040 | 75% |
| Sn–O | 2.017 | 1 | 0.0021 | 0.0022 | 0.0023 | 0.0026 | 0.0033 | 0.0040 | 74% |
| Sn–O | 2.018 | 1 | 0.0022 | 0.0022 | 0.0024 | 0.0027 | 0.0033 | 0.0041 | 75% |
| Sn–O | 2.018 | 1 | 0.0022 | 0.0022 | 0.0023 | 0.0027 | 0.0033 | 0.0041 | 74% |
| Sn–O | 2.019 | 1 | 0.0022 | 0.0022 | 0.0024 | 0.0027 | 0.0033 | 0.0041 | 74% |
| Sn–O | 2.024 | 1 | 0.0022 | 0.0022 | 0.0024 | 0.0027 | 0.0034 | 0.0042 | 73% |
| Sn–O | 2.033 | 1 | 0.0022 | 0.0022 | 0.0024 | 0.0027 | 0.0034 | 0.0042 | 72% |
| Sn–O | 2.034 | 1 | 0.0022 | 0.0023 | 0.0024 | 0.0028 | 0.0035 | 0.0043 | 71% |
| Sn–O | 2.035 | 1 | 0.0023 | 0.0023 | 0.0025 | 0.0029 | 0.0036 | 0.0045 | 74% |
| Sn–O | 2.036 | 1 | 0.0022 | 0.0023 | 0.0024 | 0.0028 | 0.0035 | 0.0043 | 72% |
| Sn–O | 2.037 | 1 | 0.0022 | 0.0023 | 0.0025 | 0.0028 | 0.0035 | 0.0044 | 74% |
| Sn–O | 2.039 | 1 | 0.0023 | 0.0023 | 0.0025 | 0.0028 | 0.0036 | 0.0044 | 72% |
| Sn–O | 2.042 | 1 | 0.0023 | 0.0024 | 0.0025 | 0.0029 | 0.0037 | 0.0046 | 74% |
| Sn–O | 2.043 | 1 | 0.0023 | 0.0023 | 0.0025 | 0.0029 | 0.0036 | 0.0045 | 73% |
| Sn–O | 2.043 | 1 | 0.0023 | 0.0023 | 0.0025 | 0.0029 | 0.0036 | 0.0045 | 72% |
| Sn–O | 2.044 | 1 | 0.0023 | 0.0023 | 0.0025 | 0.0029 | 0.0036 | 0.0045 | 70% |
| Sn–O | 2.047 | 1 | 0.0023 | 0.0023 | 0.0025 | 0.0029 | 0.0037 | 0.0046 | 72% |
| Sn–O | 2.048 | 1 | 0.0023 | 0.0024 | 0.0026 | 0.0030 | 0.0038 | 0.0047 | 71% |
| Sn–O | 2.054 | 1 | 0.0023 | 0.0024 | 0.0026 | 0.0030 | 0.0038 | 0.0047 | 70% |
| Sn–O | 2.069 | 1 | 0.0024 | 0.0025 | 0.0027 | 0.0032 | 0.0041 | 0.0051 | 69% |
| Sn–O | 2.069 | 1 | 0.0026 | 0.0026 | 0.0029 | 0.0034 | 0.0044 | 0.0055 | 70% |
| Sn–O | 2.071 | 1 | 0.0024 | 0.0025 | 0.0027 | 0.0032 | 0.0041 | 0.0051 | 70% |
| Sn–O | 2.072 | 1 | 0.0025 | 0.0026 | 0.0029 | 0.0034 | 0.0043 | 0.0054 | 68% |
| Sn–O | 2.075 | 1 | 0.0024 | 0.0025 | 0.0027 | 0.0032 | 0.0042 | 0.0052 | 70% |
| Sn–O | 2.079 | 1 | 0.0025 | 0.0025 | 0.0028 | 0.0033 | 0.0042 | 0.0052 | 67% |
| Sn–O | 2.081 | 1 | 0.0025 | 0.0025 | 0.0028 | 0.0033 | 0.0043 | 0.0053 | 70% |
| Sn–O | 2.082 | 1 | 0.0025 | 0.0025 | 0.0028 | 0.0033 | 0.0043 | 0.0054 | 69% |
| Sn–O | 2.087 | 1 | 0.0025 | 0.0026 | 0.0029 | 0.0034 | 0.0043 | 0.0054 | 66% |
| Sn–O | 2.088 | 1 | 0.0025 | 0.0026 | 0.0029 | 0.0034 | 0.0044 | 0.0055 | 67% |
| Sn–O | 2.088 | 1 | 0.0025 | 0.0026 | 0.0029 | 0.0034 | 0.0044 | 0.0055 | 68% |
| Sn–O | 2.092 | 1 | 0.0025 | 0.0026 | 0.0029 | 0.0034 | 0.0044 | 0.0056 | 68% |
| Sn–O | 2.093 | 1 | 0.0025 | 0.0026 | 0.0029 | 0.0034 | 0.0044 | 0.0056 | 65% |
| Sn–O | 2.093 | 1 | 0.0025 | 0.0026 | 0.0029 | 0.0035 | 0.0045 | 0.0056 | 66% |
| Sn–O | 2.097 | 1 | 0.0026 | 0.0027 | 0.0030 | 0.0036 | 0.0046 | 0.0058 | 67% |
| Sn–O | 2.098 | 1 | 0.0025 | 0.0026 | 0.0029 | 0.0035 | 0.0046 | 0.0057 | 65% |
| Sn–O | 2.098 | 1 | 0.0026 | 0.0027 | 0.0030 | 0.0036 | 0.0047 | 0.0060 | 66% |
| Sn–O | 2.106 | 1 | 0.0026 | 0.0027 | 0.0031 | 0.0037 | 0.0049 | 0.0062 | 64% |
| Sn–O | 2.110 | 1 | 0.0026 | 0.0027 | 0.0031 | 0.0037 | 0.0049 | 0.0062 | 64% |
| Sn–O | 2.115 | 1 | 0.0027 | 0.0028 | 0.0032 | 0.0039 | 0.0051 | 0.0065 | 65% |
| Sn–O | 2.119 | 1 | 0.0027 | 0.0028 | 0.0033 | 0.0039 | 0.0052 | 0.0066 | 64% |
| Sn–O | 2.126 | 1 | 0.0028 | 0.0029 | 0.0034 | 0.0041 | 0.0055 | 0.0069 | 62% |
| Sn–O | 2.128 | 1 | 0.0027 | 0.0028 | 0.0033 | 0.0039 | 0.0052 | 0.0066 | 63% |
| Sn–O | 2.156 | 1 | 0.0030 | 0.0031 | 0.0037 | 0.0045 | 0.0061 | 0.0078 | 60% |
| Sn–O | 2.193 | 1 | 0.0032 | 0.0034 | 0.0041 | 0.0052 | 0.0071 | 0.0091 | 53% |
| Na–S | 2.836 | 1 | 0.0066 | 0.0081 | 0.0124 | 0.0175 | 0.0254 | 0.0334 | 36% |
| Na–S | 2.853 | 1 | 0.0069 | 0.0084 | 0.0129 | 0.0181 | 0.0264 | 0.0348 | 35% |
| Na–S | 2.928 | 1 | 0.0067 | 0.0084 | 0.0129 | 0.0182 | 0.0265 | 0.0349 | 25% |
| Na–S | 2.929 | 1 | 0.0066 | 0.0082 | 0.0127 | 0.0178 | 0.0259 | 0.0341 | 25% |
| Na–S | 2.944 | 1 | 0.0085 | 0.0120 | 0.0199 | 0.0287 | 0.0422 | 0.0558 | 32% |
| Na–S | 3.023 | 1 | 0.0093 | 0.0148 | 0.0256 | 0.0372 | 0.0550 | 0.0730 | 19% |
| Na–S | 3.128 | 1 | 0.0088 | 0.0130 | 0.0221 | 0.0320 | 0.0471 | 0.0624 | 15% |
| Na–S | 3.134 | 1 | 0.0100 | 0.0164 | 0.0287 | 0.0419 | 0.0620 | 0.0823 | 8% |
| Na–S | 3.136 | 1 | 0.0093 | 0.0141 | 0.0242 | 0.0351 | 0.0519 | 0.0688 | 14% |
| Na–S | 3.137 | 1 | 0.0106 | 0.0178 | 0.0316 | 0.0462 | 0.0685 | 0.0909 | 10% |
| Na–S | 3.273 | 1 | 0.0100 | 0.0161 | 0.0281 | 0.0409 | 0.0606 | 0.0804 | 3% |
| Na–S | 3.287 | 1 | 0.0098 | 0.0154 | 0.0268 | 0.0390 | 0.0576 | 0.0765 | 2% |
| Na–Ag | 2.925 | 1 | 0.0049 | 0.0065 | 0.0103 | 0.0145 | 0.0212 | 0.0280 | 44% |
| Na–Ag | 3.009 | 1 | 0.0057 | 0.0079 | 0.0129 | 0.0185 | 0.0271 | 0.0359 | 47% |
| Na–Ag | 3.135 | 1 | 0.0062 | 0.0086 | 0.0143 | 0.0206 | 0.0303 | 0.0401 | 35% |
| Na–Ag | 3.205 | 1 | 0.0066 | 0.0096 | 0.0162 | 0.0234 | 0.0346 | 0.0458 | 32% |
| Na–Ag | 3.757 | 1 | 0.0078 | 0.0128 | 0.0226 | 0.0331 | 0.0490 | 0.0651 | 15% |
| Cu–S | 2.260 | 1 | 0.0033 | 0.0045 | 0.0069 | 0.0096 | 0.0139 | 0.0183 | 75% |
| Cu–S | 2.277 | 1 | 0.0031 | 0.0036 | 0.0049 | 0.0067 | 0.0095 | 0.0124 | 76% |
| Cu–S | 2.349 | 1 | 0.0036 | 0.0043 | 0.0063 | 0.0087 | 0.0125 | 0.0164 | 67% |
| Cu–S | 2.371 | 1 | 0.0036 | 0.0042 | 0.0060 | 0.0083 | 0.0120 | 0.0157 | 60% |
| Cu–S | 2.445 | 1 | 0.0044 | 0.0058 | 0.0093 | 0.0132 | 0.0192 | 0.0254 | 45% |
| Ag–S | 2.540 | 1 | 0.0032 | 0.0037 | 0.0054 | 0.0075 | 0.0108 | 0.0141 | 70% |
| Ag–S | 2.541 | 1 | 0.0033 | 0.0041 | 0.0062 | 0.0087 | 0.0126 | 0.0166 | 68% |
| Ag–S | 2.558 | 1 | 0.0034 | 0.0041 | 0.0060 | 0.0084 | 0.0122 | 0.0160 | 64% |
| Ag–S | 2.857 | 1 | 0.0047 | 0.0074 | 0.0126 | 0.0182 | 0.0269 | 0.0356 | 34% |
| In–S | 2.442 | 1 | 0.0022 | 0.0022 | 0.0027 | 0.0035 | 0.0048 | 0.0062 | 77% |
| In–S | 2.450 | 1 | 0.0022 | 0.0023 | 0.0028 | 0.0036 | 0.0050 | 0.0065 | 77% |
| In–S | 2.591 | 1 | 0.0028 | 0.0032 | 0.0044 | 0.0060 | 0.0086 | 0.0113 | 68% |
| In–S | 2.599 | 1 | 0.0028 | 0.0033 | 0.0046 | 0.0062 | 0.0089 | 0.0117 | 68% |
| Cu–Cu | 2.409 | 1 | 0.0027 | 0.0033 | 0.0049 | 0.0069 | 0.0100 | 0.0132 | 62% |
| Cu–Cu | 2.538 | 1 | 0.0032 | 0.0043 | 0.0070 | 0.0101 | 0.0147 | 0.0195 | 42% |
| Cu–Cu | 2.558 | 1 | 0.0033 | 0.0046 | 0.0076 | 0.0109 | 0.0161 | 0.0213 | 42% |
| Cu–Cu | 2.631 | 1 | 0.0039 | 0.0054 | 0.0091 | 0.0131 | 0.0193 | 0.0256 | 43% |
| Cu–Cu | 2.644 | 1 | 0.0038 | 0.0055 | 0.0093 | 0.0135 | 0.0199 | 0.0264 | 35% |
| Cu–Cu | 2.754 | 1 | 0.0052 | 0.0102 | 0.0186 | 0.0274 | 0.0408 | 0.0543 | 14% |
| Cu–Cu | 2.760 | 1 | 0.0049 | 0.0085 | 0.0153 | 0.0224 | 0.0332 | 0.0442 | 36% |
| Cu–Cu | 2.883 | 1 | 0.0099 | 0.0279 | 0.0540 | 0.0805 | 0.1203 | 0.1603 | −11% |
| Cu–Ag | 2.506 | 1 | 0.0024 | 0.0034 | 0.0055 | 0.0078 | 0.0114 | 0.0151 | 83% |
| Cu–Ag | 2.562 | 1 | 0.0024 | 0.0031 | 0.0049 | 0.0070 | 0.0102 | 0.0134 | 63% |
| Cu–Ag | 2.616 | 1 | 0.0029 | 0.0038 | 0.0062 | 0.0090 | 0.0132 | 0.0174 | 76% |
| Cu–Ag | 2.647 | 1 | 0.0031 | 0.0045 | 0.0075 | 0.0109 | 0.0160 | 0.0213 | 58% |
| Cu–Ag | 2.647 | 1 | 0.0028 | 0.0036 | 0.0059 | 0.0084 | 0.0124 | 0.0164 | 57% |
| Cu–Ag | 2.672 | 1 | 0.0032 | 0.0050 | 0.0086 | 0.0124 | 0.0184 | 0.0244 | 51% |
| Cu–Ag | 2.693 | 1 | 0.0034 | 0.0052 | 0.0089 | 0.0130 | 0.0192 | 0.0255 | 62% |
| Cu–Ag | 2.718 | 1 | 0.0035 | 0.0053 | 0.0092 | 0.0134 | 0.0199 | 0.0264 | 57% |
| Cu–Ag | 2.795 | 1 | 0.0038 | 0.0070 | 0.0127 | 0.0187 | 0.0277 | 0.0368 | 26% |
| Cu–Ag | 2.804 | 1 | 0.0035 | 0.0054 | 0.0093 | 0.0136 | 0.0201 | 0.0267 | 39% |
| Cu–Ag | 2.821 | 1 | 0.0045 | 0.0090 | 0.0166 | 0.0245 | 0.0365 | 0.0485 | 33% |
| Cu–Ag | 2.840 | 1 | 0.0061 | 0.0138 | 0.0261 | 0.0387 | 0.0578 | 0.0770 | 35% |
| Cu–Ag | 2.961 | 1 | 0.0069 | 0.0181 | 0.0347 | 0.0516 | 0.0772 | 0.1027 | 35% |
| In–Ag | 2.717 | 1 | 0.0021 | 0.0028 | 0.0046 | 0.0066 | 0.0097 | 0.0128 | 71% |
| In–Ag | 2.731 | 1 | 0.0021 | 0.0030 | 0.0050 | 0.0071 | 0.0105 | 0.0139 | 73% |
| In–Ag | 2.750 | 1 | 0.0022 | 0.0032 | 0.0054 | 0.0078 | 0.0115 | 0.0152 | 67% |
| In–Ag | 2.791 | 1 | 0.0023 | 0.0035 | 0.0060 | 0.0087 | 0.0129 | 0.0171 | 64% |
| In–Ag | 2.978 | 1 | 0.0032 | 0.0063 | 0.0116 | 0.0170 | 0.0254 | 0.0337 | 45% |
| In–Ag | 3.010 | 1 | 0.0032 | 0.0062 | 0.0115 | 0.0169 | 0.0252 | 0.0335 | 45% |

Where a shell is narrow, a measurement sees its thermal σ² and the static variance of its lengths added together. By kind, and split at any gap of over 0.2 Å, these are:

| Pair | Contacts in the primitive cell | Mean length (Å) | Static variance (Å²) | Thermal σ² at 20 K (Å²) | At 300 K | Range of lengths (Å) | Range of σ² at 300 K |
| --- | --- | --- | --- | --- | --- | --- | --- |
| Li–O | 18 | 1.940 | 0.0030 | 0.0074 | 0.0098 | 1.876 to 2.059 | 0.0076 to 0.0159 |
| Li–S | 2 | 2.502 | 0.0008 | 0.0089 | 0.0158 | 2.475 to 2.530 | 0.0147 to 0.0168 |
| Na–O | 12 | 2.469 | 0.0042 | 0.0077 | 0.0209 | 2.343 to 2.552 | 0.0121 to 0.0322 |
| Cu–O | 6 | 2.003 | 0.0011 | 0.0033 | 0.0055 | 1.952 to 2.060 | 0.0046 to 0.0074 |
| Ag–O | 3 | 2.420 | 0.0207 | 0.0044 | 0.0148 | 2.243 to 2.595 | 0.0062 to 0.0220 |
| In–O | 8 | 2.096 | 0.0014 | 0.0024 | 0.0034 | 2.055 to 2.156 | 0.0029 to 0.0042 |
| Sn–O | 48 | 2.066 | 0.0017 | 0.0024 | 0.0032 | 2.007 to 2.193 | 0.0025 to 0.0052 |
| Na–S | 12 | 3.051 | 0.0217 | 0.0086 | 0.0310 | 2.836 to 3.287 | 0.0175 to 0.0462 |
| Na–Ag from 2.92 Å | 4 | 3.068 | 0.0118 | 0.0058 | 0.0192 | 2.925 to 3.205 | 0.0145 to 0.0234 |
| Na–Ag from 3.76 Å | 1 | 3.757 | 0.0000 | 0.0078 | 0.0331 | 3.757 to 3.757 | 0.0331 to 0.0331 |
| Cu–S | 5 | 2.340 | 0.0045 | 0.0036 | 0.0093 | 2.260 to 2.445 | 0.0067 to 0.0132 |
| Ag–S from 2.54 Å | 3 | 2.546 | 0.0001 | 0.0033 | 0.0082 | 2.540 to 2.558 | 0.0075 to 0.0087 |
| Ag–S from 2.86 Å | 1 | 2.857 | 0.0000 | 0.0047 | 0.0182 | 2.857 to 2.857 | 0.0182 to 0.0182 |
| In–S | 4 | 2.521 | 0.0056 | 0.0025 | 0.0049 | 2.442 to 2.599 | 0.0035 to 0.0062 |
| Cu–Cu | 8 | 2.647 | 0.0196 | 0.0046 | 0.0231 | 2.409 to 2.883 | 0.0069 to 0.0805 |
| Cu–Ag | 13 | 2.714 | 0.0146 | 0.0037 | 0.0176 | 2.506 to 2.961 | 0.0070 to 0.0516 |
| In–Ag | 6 | 2.829 | 0.0141 | 0.0025 | 0.0107 | 2.717 to 3.010 | 0.0066 to 0.0170 |

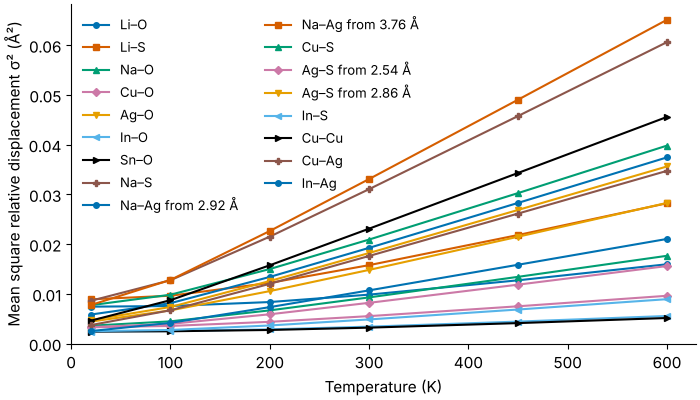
The mean σ² of each kind of near contact in S8. A stiff bond has a small value that rises slowly.

#### Pair distribution

Every pair within 13.5 Å adds a Gaussian of variance σ² at its distance. With ρᵢⱼ(r) the pairs of two elements per Å and per atom, each counted from both of its atoms, ρ the atoms per Å³ and w an element's weight, G(r) = Σ wᵢ·wⱼ·ρᵢⱼ(r)/(⟨w⟩²·r) − 4πr·ρ. Here ρ = 1/14.024. For X-rays w is taken as the atomic number, and for neutrons it is the natural element's scattering length in pymatgen's table. That length is negative for Li, whose pairs with the other elements give negative peaks. At 300 K, in 1/Å²:

| r (Å) | X-rays | neutrons |
| --- | --- | --- |
| 1.20 | −1.08 | −1.08 |
| 1.30 | −1.16 | −1.16 |
| 1.40 | −1.25 | −1.25 |
| 1.50 | −1.34 | −1.34 |
| 1.60 | −1.43 | −1.44 |
| 1.70 | −1.52 | −1.57 |
| 1.80 | −1.57 | −1.85 |
| 1.90 | −1.36 | −1.50 |
| 2.00 | 1.66 | 4.12 |
| 2.10 | 2.11 | 4.76 |
| 2.20 | −0.93 | −0.34 |
| 2.30 | −1.50 | −1.25 |
| 2.40 | −1.02 | −0.96 |
| 2.50 | −0.14 | −0.49 |
| 2.60 | 0.85 | 0.12 |
| 2.70 | 1.16 | 0.71 |
| 2.80 | 0.33 | 0.62 |
| 2.90 | −0.40 | 1.54 |
| 3.00 | 0.30 | 2.21 |
| 3.10 | 3.61 | 1.76 |
| 3.20 | 0.09 | −0.56 |
| 3.30 | −0.63 | −0.92 |
| 3.40 | 0.09 | −0.72 |
| 3.50 | 1.03 | −0.61 |
| 3.60 | 2.26 | −0.26 |
| 3.70 | 1.76 | 0.39 |
| 3.80 | 0.89 | 0.92 |
| 3.90 | −0.15 | 0.26 |
| 4.00 | −1.39 | −0.76 |
| 4.10 | −1.77 | −0.89 |
| 4.20 | −1.81 | −1.06 |
| 4.30 | −1.97 | −1.28 |
| 4.40 | −2.09 | −1.37 |
| 4.50 | −1.91 | −1.40 |
| 4.60 | −1.39 | −1.16 |
| 4.70 | −0.41 | −0.11 |
| 4.80 | 0.31 | 0.51 |
| 4.90 | 0.44 | 0.53 |
| 5.00 | 0.10 | 0.24 |
| 5.10 | −0.16 | 0.18 |
| 5.20 | 0.46 | 1.00 |
| 5.30 | 3.37 | 2.60 |
| 5.40 | 4.26 | 2.66 |
| 5.50 | 0.92 | 0.71 |
| 5.60 | −0.32 | −0.49 |
| 5.70 | −0.46 | −0.88 |
| 5.80 | −0.53 | −0.82 |
| 5.90 | −0.72 | −0.76 |
| 6.00 | −1.14 | −1.09 |
| 6.10 | −0.96 | −1.19 |
| 6.20 | 0.10 | −0.45 |
| 6.30 | −0.07 | 0.40 |
| 6.40 | 0.50 | 1.25 |
| 6.50 | 1.10 | 1.76 |
| 6.60 | 0.32 | 1.22 |
| 6.70 | −0.94 | −0.19 |
| 6.80 | −1.42 | −0.99 |
| 6.90 | −0.84 | −1.08 |
| 7.00 | 0.13 | −0.77 |
| 7.10 | 0.67 | −0.19 |
| 7.20 | 0.36 | −0.23 |
| 7.30 | −0.64 | −1.12 |
| 7.40 | −1.65 | −1.90 |
| 7.50 | −2.19 | −2.14 |
| 7.60 | −2.18 | −1.95 |
| 7.70 | −1.79 | −1.35 |
| 7.80 | −1.07 | −0.06 |
| 7.90 | −0.51 | 1.32 |
| 8.00 | −0.47 | 1.75 |

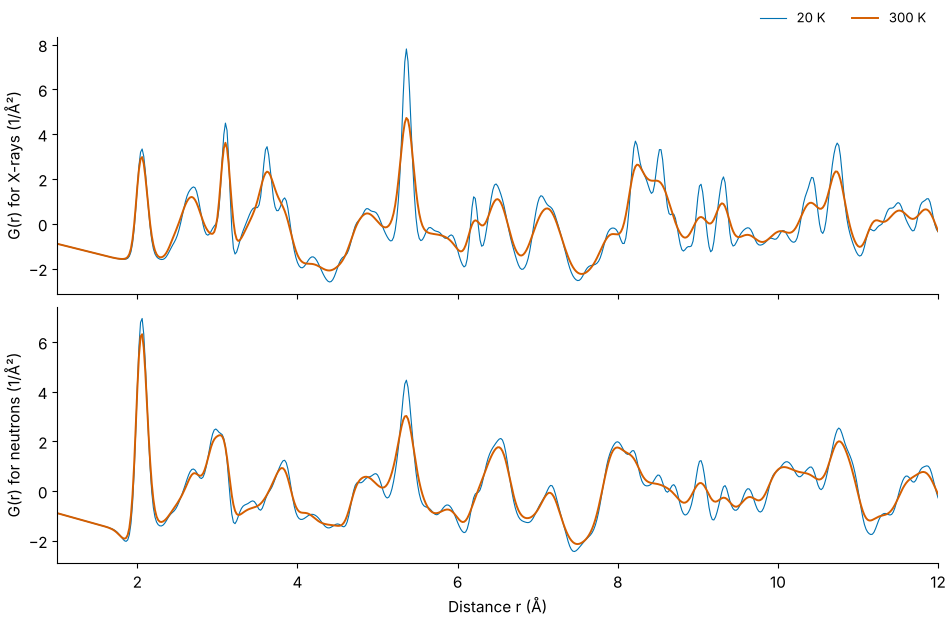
The reduced pair distribution function of S8 at 20 and 300 K, weighted for X-rays and for neutrons. The peaks' widths come from harmonic vibration alone, with no instrument's blur.

#### Kinetic energies and isotopes

An atom's kinetic energy K is half of its share of every mode's energy, and its mean force constant is its mass times its mean square angular frequency. K exceeds the classical 3kT/2 by an amount that, when hot, goes as the force constant over the mass, so among one element's sites the stiffest draws the heavy isotopes most. Modes too soft to count elsewhere are given their classical energy here. For a nominal isotope one unit heavier than the element's mean mass m, whether or not it has one, ln β = (K/kT − 3/2)/(m + 1), to first order in the mass. For the first site below at 300 K that is (50.203/25.852 − 1.5)/(6.94 + 1) = 55.66×10⁻³. Between two phases at equilibrium the difference of their 1000 ln β is the vibrational part of the fractionation, per thousand. In the heaviest elements the nucleus's size matters more.

| Element | Atoms | Nearest neighbour (Å) | K at 20 K (meV) | K at 300 K | K at 600 K | Force constant (N/m) | 1000 ln β at 300 K | At 600 K |
| --- | --- | --- | --- | --- | --- | --- | --- | --- |
| Li | 1 | 1.896 | 35.577 | 50.203 | 83.620 | 68 | 55.66 | 14.77 |
| Li | 1 | 1.894 | 37.035 | 50.478 | 83.729 | 69 | 57.00 | 15.04 |
| Li | 1 | 1.890 | 37.794 | 51.165 | 84.137 | 74 | 60.34 | 16.03 |
| Li | 1 | 1.890 | 36.226 | 50.546 | 83.810 | 70 | 57.33 | 15.24 |
| Li | 1 | 1.912 | 36.217 | 49.985 | 83.453 | 66 | 54.60 | 14.37 |
| Li | 1 | 1.876 | 39.482 | 52.258 | 84.759 | 81 | 65.67 | 17.55 |
| O | 1 | 1.931 | 44.213 | 55.197 | 86.399 | 231 | 37.36 | 10.06 |
| O | 1 | 1.991 | 41.174 | 53.201 | 85.267 | 200 | 32.82 | 8.77 |
| O | 1 | 1.945 | 42.106 | 53.748 | 85.567 | 208 | 34.06 | 9.11 |
| O | 1 | 2.071 | 43.142 | 54.754 | 86.187 | 225 | 36.35 | 9.82 |
| O | 1 | 1.981 | 40.605 | 53.197 | 85.298 | 202 | 32.81 | 8.81 |
| O | 1 | 1.894 | 42.604 | 54.827 | 86.264 | 228 | 36.52 | 9.91 |
| O | 1 | 1.903 | 42.499 | 54.581 | 86.104 | 223 | 35.96 | 9.73 |
| O | 1 | 1.876 | 43.500 | 55.276 | 86.514 | 234 | 37.54 | 10.19 |
| O | 1 | 1.890 | 42.330 | 54.332 | 85.947 | 219 | 35.39 | 9.55 |
| O | 1 | 2.060 | 40.527 | 52.595 | 84.905 | 191 | 31.44 | 8.36 |
| O | 1 | 2.055 | 41.701 | 53.969 | 85.757 | 214 | 34.57 | 9.33 |
| O | 1 | 2.002 | 41.075 | 53.325 | 85.357 | 203 | 33.10 | 8.88 |
| O | 1 | 1.940 | 43.488 | 54.753 | 86.150 | 224 | 36.35 | 9.78 |
| O | 1 | 1.978 | 41.051 | 53.094 | 85.203 | 199 | 32.58 | 8.70 |
| O | 1 | 1.908 | 42.635 | 54.243 | 85.866 | 217 | 35.19 | 9.46 |
| O | 1 | 2.075 | 42.724 | 54.551 | 86.078 | 223 | 35.89 | 9.70 |
| O | 1 | 1.995 | 40.003 | 52.720 | 85.019 | 194 | 31.73 | 8.49 |
| O | 1 | 1.912 | 42.768 | 54.923 | 86.317 | 229 | 36.74 | 9.97 |
| O | 1 | 1.880 | 42.600 | 54.721 | 86.193 | 226 | 36.28 | 9.83 |
| O | 1 | 1.890 | 43.015 | 54.895 | 86.285 | 228 | 36.68 | 9.93 |
| O | 1 | 1.896 | 42.595 | 54.511 | 86.051 | 222 | 35.80 | 9.67 |
| O | 1 | 2.083 | 41.311 | 53.343 | 85.359 | 203 | 33.14 | 8.88 |
| O | 1 | 2.060 | 41.496 | 53.895 | 85.721 | 213 | 34.40 | 9.29 |
| O | 1 | 2.018 | 40.528 | 53.009 | 85.183 | 198 | 32.38 | 8.68 |
| Na | 1 | 2.343 | 15.243 | 41.065 | 78.717 | 43 | 3.69 | 0.94 |
| Na | 1 | 2.376 | 14.282 | 40.733 | 78.546 | 36 | 3.15 | 0.80 |
| Na | 1 | 2.441 | 14.783 | 40.843 | 78.601 | 38 | 3.33 | 0.84 |
| Na | 1 | 2.394 | 13.653 | 40.569 | 78.463 | 33 | 2.89 | 0.73 |
| S | 1 | 2.442 | 20.991 | 42.949 | 79.690 | 109 | 4.88 | 1.25 |
| S | 1 | 2.260 | 19.875 | 42.468 | 79.438 | 96 | 4.32 | 1.10 |
| S | 1 | 2.450 | 21.251 | 43.011 | 79.720 | 111 | 4.95 | 1.27 |
| S | 1 | 2.277 | 19.827 | 42.493 | 79.451 | 97 | 4.35 | 1.11 |
| Cu | 1 | 2.002 | 13.204 | 40.544 | 78.453 | 91 | 1.06 | 0.27 |
| Cu | 1 | 1.987 | 12.335 | 40.465 | 78.416 | 87 | 1.01 | 0.26 |
| Cu | 1 | 1.952 | 11.193 | 40.507 | 78.445 | 90 | 1.04 | 0.27 |
| Cu | 1 | 2.060 | 12.515 | 40.360 | 78.357 | 81 | 0.95 | 0.24 |
| Cu | 1 | 2.018 | 13.928 | 40.692 | 78.528 | 98 | 1.15 | 0.29 |
| Cu | 1 | 2.001 | 13.515 | 40.697 | 78.532 | 99 | 1.15 | 0.29 |
| Ag | 1 | 2.558 | 8.604 | 39.594 | 77.967 | 71 | 0.29 | 0.07 |
| Ag | 1 | 2.243 | 10.059 | 39.910 | 78.129 | 98 | 0.40 | 0.10 |
| Ag | 1 | 2.422 | 9.754 | 39.782 | 78.062 | 87 | 0.36 | 0.09 |
| Ag | 1 | 2.540 | 8.966 | 39.662 | 78.002 | 76 | 0.31 | 0.08 |
| In | 1 | 2.154 | 12.073 | 40.353 | 78.357 | 147 | 0.53 | 0.13 |
| In | 1 | 2.055 | 14.463 | 41.316 | 78.873 | 243 | 0.85 | 0.22 |
| In | 1 | 2.156 | 12.191 | 40.365 | 78.362 | 148 | 0.53 | 0.13 |
| In | 1 | 2.060 | 14.696 | 41.389 | 78.912 | 250 | 0.87 | 0.23 |
| Sn | 1 | 2.017 | 20.120 | 43.336 | 79.941 | 457 | 1.47 | 0.39 |
| Sn | 1 | 2.007 | 19.738 | 43.198 | 79.869 | 443 | 1.43 | 0.37 |
| Sn | 1 | 2.037 | 20.145 | 43.409 | 79.981 | 464 | 1.50 | 0.39 |
| Sn | 1 | 2.011 | 19.528 | 43.109 | 79.822 | 434 | 1.40 | 0.37 |
| Sn | 1 | 2.024 | 20.156 | 43.371 | 79.960 | 460 | 1.48 | 0.39 |
| Sn | 1 | 2.012 | 19.787 | 43.228 | 79.885 | 446 | 1.44 | 0.38 |
| Sn | 1 | 2.035 | 20.089 | 43.388 | 79.971 | 462 | 1.49 | 0.39 |
| Sn | 1 | 2.011 | 19.490 | 43.125 | 79.834 | 436 | 1.40 | 0.37 |

### Limits

As a test, six supercells were drawn from the harmonic phonons' own distribution of displacements, with zero-point motion. This is the rms force that the harmonic constants miss in them, as a share of the whole, at the first of 100, 300 and 600 K where it passes 40%. The test's supercell is smaller than the phonons', and has harmonic constants of its own. A large share need not shift an element's mean frequency much.

| T (K) | All atoms of S8 | Li | O | Na | S | Cu | Ag | In | Sn |
| --- | --- | --- | --- | --- | --- | --- | --- | --- | --- |
| 300 | 26% | 32% | 22% | 37% | 30% | 55% | 38% | 26% | 19% |
| 600 | 43% | 42% | 30% | 57% | 49% | 79% | 46% | 65% | 27% |

The motion is harmonic, so the peaks are symmetric. These values have no error bar of their own. In S8 43% of the rms force at 600 K isn't harmonic, so its values at that temperature and above are rough. For Cu in S8 55% of the rms force isn't harmonic at 300 K, so that element's motion is rough from there. No separate long-range electric term is added to the phonons, so the splitting of longitudinal from transverse optical modes is missing at Γ and rough near it. Neutrons are strongly absorbed by natural In, and that absorption is left out.

## Optical properties of Na2Li3In2Cu3Ag2Sn4S2O12 in polymorph S8

It is one ordered structure, in space group P1.

#### Set-up

The cell has 60 atoms, and these vectors in Å, which fix the axes x, y and z and all fractional coordinates: a₁ = (9.0010, -0.0148, -0.0126); a₂ = (-3.3118, 8.7783, 0.0020); a₃ = (-0.3760, -0.1699, 10.7086). The ground state is that of r²SCAN+rVV10 in VASP, at 600 eV on a 2×2×2 mesh, with 520 valence electrons.

```
       N       E                     dE             d eps       ncg     rms          rms(c)
DAV:   1    -0.715048893576E+03   -0.71505E+03   -0.16471E+01  9128   0.402E+01    0.115E+01
DAV:   2    -0.713946731581E+03    0.11022E+01   -0.70209E+00  8792   0.373E+01    0.610E+00
DAV:   3    -0.713778204427E+03    0.16853E+00   -0.23488E+00  9288   0.143E+01    0.290E+00
DAV:   4    -0.713800583873E+03   -0.22379E-01   -0.93437E-01  9320   0.753E+00    0.204E+00
DAV:   5    -0.713812895217E+03   -0.12311E-01   -0.26499E-01  9056   0.445E+00    0.164E+00
DAV:   6    -0.713814497127E+03   -0.16019E-02   -0.69051E-02  9464   0.234E+00    0.132E+00
DAV:   7    -0.713815933009E+03   -0.14359E-02   -0.31605E-02  8992   0.157E+00    0.416E-01
DAV:   8    -0.713816168240E+03   -0.23523E-03   -0.15126E-02  8440   0.118E+00    0.237E-01
DAV:   9    -0.713816636563E+03   -0.46832E-03   -0.77796E-03  7672   0.490E-01    0.165E-01
DAV:  10    -0.713817050437E+03   -0.41387E-03   -0.44739E-03  7352   0.229E-01    0.129E-01
DAV:  11    -0.713817087231E+03   -0.36794E-04   -0.61291E-04  6296   0.113E-01    0.115E-01
DAV:  12    -0.713817056328E+03    0.30903E-04   -0.14074E-04  4744   0.111E-01    0.815E-02
DAV:  13    -0.713816994554E+03    0.61774E-04   -0.11899E-04  5104   0.128E-01    0.505E-02
DAV:  14    -0.713816999672E+03   -0.51176E-05   -0.66860E-05  4544   0.106E-01
   1 F= -.71381700E+03 E0= -.71381700E+03  d E =-.463539E-13
```

Its density was then held while many empty bands were found on other meshes. ε₂ is the sum of the squared dipoles of all the vertical transitions at each energy, broadened by Gaussians of 0.1 eV, since tetrahedra need too much memory in so large a cell. This treats electrons and holes as independent, so it has no excitons, no local fields and no transitions that need a phonon. These are the optical run's main settings.

```
ENCUT = 600
NBANDS = 500
ISMEAR = 0
SIGMA = 0.1
METAGGA = R2SCAN
LUSE_VDW = True
BPARAM = 11.95
CPARAM = 0.0093
ICHARG = 11
LOPTICS = True
OMEGAMAX = 120
NEDOS = 12001
CSHIFT = 1e-06
```

#### Convergence

On the 2×2×1 mesh VASP's real part begins with the static tensor:

```
  frequency dependent      REAL DIELECTRIC FUNCTION (independent particle, no local field effects) density-density
     E(ev)        X           Y           Z
    0.000000    5.399993    6.519227   10.312355
```

On the 3×3×2 mesh VASP's real part begins with the static tensor:

```
  frequency dependent      REAL DIELECTRIC FUNCTION (independent particle, no local field effects) density-density
     E(ev)        X           Y           Z
    0.000000    5.334312    6.186071    8.524461
```

| Mesh | Distinct points | Bands | Complete to (eV) | Least direct gap (eV) | ε₁(0) along x | Along y | Along z | Mean |
| --- | --- | --- | --- | --- | --- | --- | --- | --- |
| 2×2×1 | 4 | 512 | 23.66 | 0.762 | 5.398 | 6.511 | 10.304 | 7.404 |
| 3×3×2 | 10 | 512 | 23.46 | 0.783 | 5.333 | 6.183 | 8.516 | 6.677 |

A run is complete up to its top band's lowest level, measured from the valence top. VASP rounds the number of bands up to suit its processors, so two meshes can have unlike numbers. The finer mesh is the one used from here on. As a check, the static limit was also summed directly from the dipoles at the mesh's points, as ε = 1 + (8π e²/V) Σ w r²/ΔE, where r² is the squared dipole as a mean over x, y and z, with e² = 14.400 eV Å, V = 845.55 Å³ and w each point's weight with its spins. That gives 6.677, against 6.682 from VASP. Up to 21 eV, where both runs are complete, this sum is 7.288 on the coarser mesh and 6.561 on the finer. The table shows how this sum and the oscillator strengths build up with the transitions' energy.

| Up to (eV) | ε₁(0) so far | Electrons' worth of strength |
| --- | --- | --- |
| 1 | 1.118 | 0.05 |
| 2 | 2.504 | 2.24 |
| 3 | 3.255 | 5.10 |
| 4 | 3.771 | 9.09 |
| 5 | 4.287 | 15.46 |
| 6 | 4.690 | 22.92 |
| 7 | 5.031 | 31.73 |
| 8 | 5.313 | 41.40 |
| 10 | 5.779 | 64.42 |
| 12 | 6.076 | 86.09 |
| 14 | 6.254 | 104.49 |
| 16 | 6.392 | 123.36 |
| 18 | 6.482 | 139.14 |
| 20 | 6.538 | 151.63 |
| 22 | 6.581 | 163.12 |
| 24 | 6.611 | 172.67 |
| 26 | 6.629 | 179.81 |
| 28 | 6.639 | 184.16 |
| 30 | 6.646 | 187.55 |
| all | 6.677 | 216.78 |

A complete set of bands would give about the cell's 520 electrons, so 303 are missing, all in transitions above 23.46 eV. One electron's strength at the energy ΔE adds (4π e² ħ²/mV)/ΔE² = 1.63 eV²/ΔE² to the static permittivity. So the permittivity here is too low, by at most 303 × 1.63/23.46² = 0.90, and by less as far as those transitions lie higher.

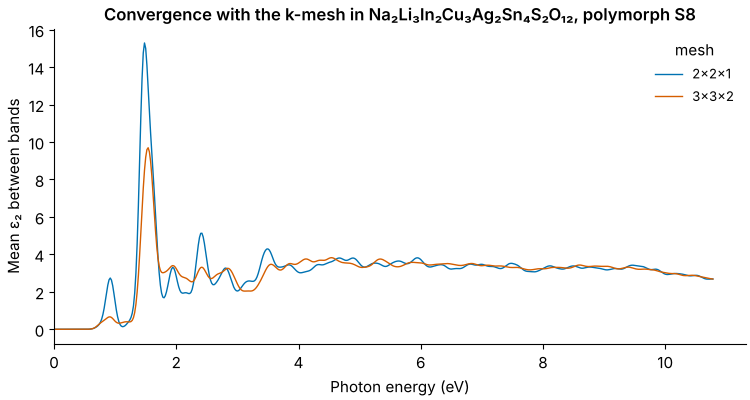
The mean ε₂ of transitions between bands on each k-mesh, as calculated, with no shift and no further smoothing.

#### The gap

The band edges were sought on the finer mesh and in a further run at the held density, at Γ and at the band edges' own points. These are VASP's levels in eV round the gap, where the edges and the least direct gap lie.

```
 k-point     2 :       0.0000    0.0000    0.0000
  band No.  band energies     occupation
    259       4.3104      2.00000
    260       4.6712      2.00000
    261       5.5847      0.00000
    262       6.1403      0.00000
 k-point     1 :       0.3333    0.0000    0.0000
  band No.  band energies     occupation
    259       4.3188      2.00000
    260       4.6405      2.00000
    261       5.4233      0.00000
    262       6.1122      0.00000
```

So r²SCAN+rVV10 has the valence top at Γ and the conduction bottom at (0.333, 0, 0), and its gap is 5.4233 − 4.6712 = 0.752 eV. The least direct gap is 0.783 eV, at (0.333, 0, 0).

A semilocal functional tends to make gaps too narrow, so the levels were calculated again in the hybrid HSE06. A gap needs fewer k-points than a spectrum does. It was run at 500 eV on a 2×2×1 mesh, with the band edges' own points added at no weight where the mesh lacks them. r²SCAN was run first with the same settings and no rVV10, to give the starting orbitals and a gap to compare with.

```
 k-point     1 :       0.0000    0.0000    0.0000
  band No.  band energies     occupation
    259       4.3283      2.00000
    260       4.7057      2.00000
    261       5.6341      0.00000
    262       6.1605      0.00000
 k-point     2 :       0.5000    0.0000    0.0000
  band No.  band energies     occupation
    259       4.3364      2.00000
    260       4.6652      2.00000
    261       5.4316      0.00000
    262       6.1304      0.00000
```

Its gap is 5.4316 − 4.7057 = 0.726 eV, and its least direct gap among these few points 0.766 eV. The hybrid then took these settings and cycles.

```
ENCUT = 500
NBANDS = 288
GGA = PE
LHFCALC = True
HFSCREEN = 0.20787
PRECFOCK = Fast
```

```
       N       E                     dE             d eps       ncg     rms          rms(c)
DAV:   1    -0.360577159209E+03   -0.36058E+03   -0.64265E+00  5008   0.225E+01    0.333E+00
DAV:   2    -0.360725113114E+03   -0.14795E+00   -0.31549E+00  5072   0.136E+01    0.436E+00
DAV:   3    -0.360769927989E+03   -0.44815E-01   -0.49228E-01  5504   0.407E+00    0.381E+00
DAV:   4    -0.360769510401E+03    0.41759E-03   -0.11365E-01  4416   0.212E+00    0.233E+00
DAV:   5    -0.360768433056E+03    0.10773E-02   -0.29925E-02  4304   0.105E+00    0.189E+00
DAV:   6    -0.360768151803E+03    0.28125E-03   -0.14227E-02  3824   0.725E-01    0.125E+00
DAV:   7    -0.360767465656E+03    0.68615E-03   -0.17010E-03  1920   0.484E-01    0.968E-01
DAV:   8    -0.360767037789E+03    0.42787E-03   -0.11344E-03  1920   0.512E-01
   1 F= -.36076704E+03 E0= -.36076704E+03  d E =-.130391E-23
```

These are its levels at every point that was run.

```
 k-point     1 :       0.0000    0.0000    0.0000
  band No.  band energies     occupation
    259       3.8359      2.00000
    260       4.3745      2.00000
    261       5.8028      0.00000
    262       6.3075      0.00000
 k-point     2 :       0.5000    0.0000    0.0000
  band No.  band energies     occupation
    259       3.8489      2.00000
    260       4.3167      2.00000
    261       5.5863      0.00000
    262       6.2824      0.00000
 k-point     3 :       0.0000    0.5000    0.0000
  band No.  band energies     occupation
    259       3.5990      2.00000
    260       4.2141      2.00000
    261       6.0779      0.00000
    262       6.3035      0.00000
 k-point     4 :       0.5000    0.5000    0.0000
  band No.  band energies     occupation
    259       3.6375      2.00000
    260       4.2393      2.00000
    261       5.9834      0.00000
    262       6.3015      0.00000
 k-point     5 :       0.3333    0.0000    0.0000
  band No.  band energies     occupation
    259       3.8474      2.00000
    260       4.3301      2.00000
    261       5.6219      0.00000
    262       6.2838      0.00000
```

The valence top lies at Γ and the conduction bottom at (0.5, 0, 0), so the gap is 5.5863 − 4.3745 = 1.212 eV. Among these points the least direct gap is 1.270 eV, at (0.5, 0, 0). At the same settings the hybrid thus changes the gap by +0.486 eV. Those settings, with no rVV10, a lower cutoff and fewer points, take the gap from r²SCAN+rVV10's 0.752 to 0.726 eV, which no error bar here covers. Against the gap of the spectrum's own bands, HSE06's lies 1.2118 − 0.7521 = 0.4597 eV higher. Moving all their empty levels up by that puts their least direct gap at 0.783 + 0.460 = 1.24 eV.

For an error bar both were run again on a 1×1×1 mesh. First r²SCAN, then HSE06:

```
 k-point     1 :       0.0000    0.0000    0.0000
  band No.  band energies     occupation
    259       4.3409      2.00000
    260       4.7104      2.00000
    261       5.6396      0.00000
    262       6.1709      0.00000
 k-point     2 :       0.3333    0.0000    0.0000
  band No.  band energies     occupation
    259       4.3501      2.00000
    260       4.6794      2.00000
    261       5.4725      0.00000
    262       6.1424      0.00000
```

```
 k-point     1 :       0.0000    0.0000    0.0000
  band No.  band energies     occupation
    259       3.8289      2.00000
    260       4.3532      2.00000
    261       5.8367      0.00000
    262       6.3301      0.00000
 k-point     2 :       0.3333    0.0000    0.0000
  band No.  band energies     occupation
    259       3.8482      2.00000
    260       4.3194      2.00000
    261       5.6238      0.00000
    262       6.3003      0.00000
```

Here the gaps are 5.4725 − 4.7104 = 0.762 eV and 5.6238 − 4.3532 = 1.271 eV, so the hybrid's change is +0.508 eV. HSE06's gaps on the two meshes differ by |1.2118 − 1.2706| = 0.0588 eV.

Heavy atoms' orbitals make up part of the band edges, so r²SCAN was also run with spinors and spin–orbit coupling, self-consistently on a 2×2×1 mesh with the band edges' own points added. These are the edges without the coupling, and then with it, where each level holds one electron.

```
 k-point     1 :       0.0000    0.0000    0.0000
  band No.  band energies     occupation
    259       4.3283      2.00000
    260       4.7058      2.00000
    261       5.6342      0.00000
    262       6.1605      0.00000
 k-point     2 :       0.5000    0.0000    0.0000
  band No.  band energies     occupation
    259       4.3364      2.00000
    260       4.6653      2.00000
    261       5.4317      0.00000
    262       6.1305      0.00000
```

```
 k-point     1 :       0.0000    0.0000    0.0000
  band No.  band energies     occupation
    517       4.3324      1.00000
    518       4.3324      1.00000
    519       4.7059      1.00000
    520       4.7059      1.00000
    521       5.6338      0.00000
    522       5.6338      0.00000
    523       6.1577      0.00000
    524       6.1577      0.00000
 k-point     2 :       0.5000    0.0000    0.0000
  band No.  band energies     occupation
    517       4.3402      1.00000
    518       4.3402      1.00000
    519       4.6660      1.00000
    520       4.6660      1.00000
    521       5.4314      0.00000
    522       5.4314      0.00000
    523       6.1282      0.00000
    524       6.1282      0.00000
```

The gap goes from 5.4317 − 4.7058 = 0.726 eV to 5.4314 − 4.7059 = 0.726 eV, a change of 0.000 eV. Added to HSE06's gap, that gives 1.21 eV. The spectrum below leaves the coupling out.

#### Which transitions are allowed

A transition's oscillator strength along an axis is f = ΔE |r|² / (ħ²/2m), with r the dipole between its two states, read from VASP's file WAVEDER. It is added up over degenerate levels, for one spin. ħ²/2m is 3.810 eV Å². Here and below, physical constants are CODATA's. V1 is the highest filled band and C1 the lowest empty one. Here a transition counts as allowed if f reaches 0.05 along some axis, as forbidden if it stays under 0.001, and as weak in between. These are the lowest at the points of the further run, among those from at most the 11 highest filled bands to at most the 7 lowest empty ones, with r²SCAN+rVV10's own energies.

At (0.333, 0, 0):

| ΔE (eV) | From | To | r² along x, y, z (Å²) | f along x | f along y | f along z | Kind |
| --- | --- | --- | --- | --- | --- | --- | --- |
| 0.783 | V1 (Cu d 46% and In p 11%) | C1 (O p 19%, In s 18%, O s 16% and Sn s 12%) | 0.0367, 0.5287, 0.5104 | 0.0076 | 0.1086 | 0.1049 | allowed |
| 1.104 | V2 (Cu d 53% and S p 13%) | C1 (O p 19%, In s 18%, O s 16% and Sn s 12%) | 0.0055, 0.0113, 0.0319 | 0.0016 | 0.0033 | 0.0092 | weak |
| 1.330 | V3 (Cu d 74%) | C1 (O p 19%, In s 18%, O s 16% and Sn s 12%) | 0.1920, 0.0891, 0.0174 | 0.0670 | 0.0311 | 0.0061 | allowed |
| 1.394 | V4 (Cu d 62% and S p 11%) | C1 (O p 19%, In s 18%, O s 16% and Sn s 12%) | 0.0182, 0.0300, 0.0005 | 0.0067 | 0.0110 | 0.0002 | weak |
| 1.461 | V5 (Cu d 68% and S p 11%) | C1 (O p 19%, In s 18%, O s 16% and Sn s 12%) | 0.0739, 0.0390, 0.0051 | 0.0284 | 0.0150 | 0.0019 | weak |
| 1.472 | V1 (Cu d 46% and In p 11%) | C2 (Cu p 19% and Cu d 17%) | 0.0960, 0.0688, 11.4479 | 0.0371 | 0.0266 | 4.4220 | allowed |
| 1.669 | V6 (Cu d 76%) | C1 (O p 19%, In s 18%, O s 16% and Sn s 12%) | 0.1424, 0.1362, 0.0104 | 0.0624 | 0.0597 | 0.0046 | allowed |
| 1.705 | V7 (Cu d 79%) | C1 (O p 19%, In s 18%, O s 16% and Sn s 12%) | 0.0748, 0.0202, 0.0062 | 0.0335 | 0.0090 | 0.0028 | weak |
| 1.759 | V8 (Cu d 78%) | C1 (O p 19%, In s 18%, O s 16% and Sn s 12%) | 0.0599, 0.0043, 0.0206 | 0.0277 | 0.0020 | 0.0095 | weak |
| 1.771 | V1 (Cu d 46% and In p 11%) | C3 (In s 20%, Cu d 13% and S p 11%) | 0.0070, 0.0219, 0.1495 | 0.0032 | 0.0102 | 0.0695 | allowed |
| 1.793 | V2 (Cu d 53% and S p 13%) | C2 (Cu p 19% and Cu d 17%) | 0.0064, 0.0034, 0.2012 | 0.0030 | 0.0016 | 0.0947 | allowed |
| 1.889 | V9 (Cu d 80%) | C1 (O p 19%, In s 18%, O s 16% and Sn s 12%) | 0.0131, 0.0008, 0.0048 | 0.0065 | 0.0004 | 0.0024 | weak |

At Γ:

| ΔE (eV) | From | To | r² along x, y, z (Å²) | f along x | f along y | f along z | Kind |
| --- | --- | --- | --- | --- | --- | --- | --- |
| 0.913 | V1 (Cu d 43%, In p 12% and Cu p 10%) | C1 (In s 28%, O p 17%, O s 16% and Sn s 13%) | 0.1389, 1.8666, 2.2987 | 0.0333 | 0.4476 | 0.5511 | allowed |
| 1.274 | V2 (Cu d 53% and S p 12%) | C1 (In s 28%, O p 17%, O s 16% and Sn s 13%) | 0.0028, 0.0409, 0.0389 | 0.0009 | 0.0137 | 0.0130 | weak |
| 1.469 | V1 (Cu d 43%, In p 12% and Cu p 10%) | C2 (Cu p 19% and Cu d 16%) | 0.1420, 0.0041, 10.5972 | 0.0548 | 0.0016 | 4.0862 | allowed |
| 1.477 | V3 (Cu d 74%) | C1 (In s 28%, O p 17%, O s 16% and Sn s 13%) | 0.0484, 0.0673, 0.0773 | 0.0188 | 0.0261 | 0.0300 | weak |
| 1.540 | V4 (Cu d 62% and S p 12%) | C1 (In s 28%, O p 17%, O s 16% and Sn s 13%) | 0.0386, 0.0009, 0.0232 | 0.0156 | 0.0004 | 0.0094 | weak |
| 1.620 | V5 (Cu d 64% and S p 12%) | C1 (In s 28%, O p 17%, O s 16% and Sn s 13%) | 0.0101, 0.1151, 0.0089 | 0.0043 | 0.0489 | 0.0038 | weak |
| 1.781 | V1 (Cu d 43%, In p 12% and Cu p 10%) | C3 (O p 28% and Cu d 15%) | 0.0012, 0.1360, 0.2902 | 0.0006 | 0.0636 | 0.1356 | allowed |
| 1.784 | V1 (Cu d 43%, In p 12% and Cu p 10%) | C4 (In s 21%, Cu d 12%, O p 11% and S p 10%) | 0.0010, 0.0393, 0.1722 | 0.0004 | 0.0184 | 0.0806 | allowed |
| 1.830 | V2 (Cu d 53% and S p 12%) | C2 (Cu p 19% and Cu d 16%) | 0.0043, 0.0008, 0.1237 | 0.0021 | 0.0004 | 0.0594 | allowed |
| 1.830 | V6 (Cu d 75%) | C1 (In s 28%, O p 17%, O s 16% and Sn s 13%) | 0.1222, 0.0507, 0.0004 | 0.0587 | 0.0243 | 0.0002 | allowed |
| 1.885 | V7 (Cu d 81%) | C1 (In s 28%, O p 17%, O s 16% and Sn s 13%) | 0.0006, 0.0551, 0.0040 | 0.0003 | 0.0273 | 0.0020 | weak |
| 1.932 | V8 (Cu d 79%) | C1 (In s 28%, O p 17%, O s 16% and Sn s 13%) | 0.0001, 0.0066, 0.0051 | 0.0000 | 0.0033 | 0.0026 | weak |

The lowest transition, at (0.333, 0, 0), goes from Cu d 46% and In p 11% to O p 19%, In s 18%, O s 16% and Sn s 12%. It is allowed, with f = 0.109 along y.

#### The spectrum

These are rows of VASP's imaginary part, every 0.1 eV and then every 0.5, on the 3×3×2 mesh, from just under the gap, before any shift.

```
  frequency dependent IMAGINARY DIELECTRIC FUNCTION (independent particle, no local field effects) density-density
     E(ev)      X         Y         Z
    0.500000    0.000011    0.000152    0.000147
    0.600000    0.001103    0.015888    0.015354
    0.700000    0.016197    0.232823    0.227037
    0.800000    0.046324    0.649198    0.684704
    0.900000    0.082495    0.885538    1.064573
    1.000000    0.253871    0.393754    0.540938
    1.100000    0.431758    0.187535    0.347036
    1.200000    0.238966    0.456174    0.493486
    1.300000    0.327961    0.318867    1.236714
    1.400000    0.539463    0.335032   11.098456
    1.500000    0.951519    0.698827   25.657112
    1.600000    1.300302    0.975371   22.212180
    1.700000    1.146236    1.327635    8.990049
    1.800000    1.040129    2.199781    5.912749
    1.900000    1.204458    3.178724    5.579633
    2.000000    1.251998    3.728321    4.821329
    2.100000    1.263101    3.222491    3.849147
    2.200000    1.313374    3.116264    3.485309
    2.300000    1.541679    3.987552    2.444800
    2.400000    1.689622    5.662108    2.592163
    2.500000    1.794046    4.456257    2.649778
    2.600000    1.806491    4.093997    2.224445
    2.700000    1.950209    4.548372    2.462779
    2.800000    2.417369    4.702562    2.497966
    2.900000    2.866556    4.079472    2.303382
    3.000000    2.572878    2.789615    1.869357
    3.100000    2.518379    2.114820    1.565708
    3.200000    2.475259    2.020169    1.626326
    3.300000    2.286309    2.379310    1.885852
    3.400000    2.554179    3.302830    2.308830
    3.500000    2.845287    4.486951    2.780887
    3.600000    2.877713    4.408136    2.924783
    3.700000    2.908644    3.676445    2.932544
    3.800000    3.171090    3.684615    3.322198
    3.900000    3.442612    3.697718    3.291245
    4.000000    3.541674    3.736927    3.319428
    4.100000    3.774131    4.022332    3.364629
    4.200000    3.669215    4.079894    3.250137
    4.300000    3.715966    3.902240    3.363696
    4.400000    3.930175    3.836400    3.272058
    4.500000    4.197141    3.958214    3.214356
    4.600000    4.122725    3.986503    3.171855
    4.700000    3.860992    3.903692    2.942376
    4.800000    3.952918    3.771546    2.881846
    4.900000    3.902926    3.622509    2.931934
    5.000000    3.578405    3.427224    2.959548
    5.100000    3.655864    3.368628    2.963165
    5.200000    3.669812    3.604636    3.119727
    5.300000    3.983762    3.928698    3.173082
    5.400000    4.203606    3.664510    3.182244
    5.500000    3.914767    3.320281    3.228646
    5.600000    3.627188    3.250607    3.136418
    5.700000    3.805583    3.284811    3.106178
    5.800000    4.043563    3.434335    3.154743
    5.900000    4.017907    3.562027    3.112185
    6.000000    3.968004    3.588287    3.093303
    6.100000    3.782717    3.522559    3.062313
    6.200000    3.658774    3.428345    3.235329
    6.300000    3.775514    3.276827    3.408958
    6.400000    3.857226    3.288479    3.385068
    6.500000    3.909249    3.360901    3.176664
    6.600000    3.783918    3.470752    2.992173
    6.700000    3.700114    3.584262    2.993924
    6.800000    3.734326    3.736213    3.030207
    6.900000    3.655427    3.678265    3.064021
    7.000000    3.460544    3.603080    3.130040
    7.100000    3.620029    3.501015    3.156681
    7.200000    3.750841    3.317569    3.048653
    7.300000    3.768281    3.315613    3.054166
    7.400000    3.775963    3.294323    2.948402
    7.500000    3.644354    3.306962    2.960935
    7.600000    3.626116    3.325924    2.924601
    7.700000    3.581418    3.125199    2.933083
    7.800000    3.456691    3.087100    2.986022
    7.900000    3.475120    3.092195    3.088135
    8.000000    3.386517    3.114719    3.182392
    8.100000    3.445551    3.212195    3.190838
    8.200000    3.505464    3.185652    3.238467
    8.300000    3.482467    3.188042    3.207930
    8.400000    3.505575    3.171736    3.086664
    8.500000    3.549947    3.266455    3.206283
    8.600000    3.579496    3.395048    3.305419
    8.700000    3.426705    3.448582    3.231870
    8.800000    3.380812    3.458056    3.244434
    8.900000    3.267885    3.409706    3.413955
    9.000000    3.279257    3.472491    3.321073
    9.100000    3.184147    3.530403    3.314546
    9.200000    3.060870    3.455627    3.227704
    9.300000    3.047557    3.452977    3.251951
    9.400000    3.056100    3.518763    3.387916
    9.500000    2.881391    3.415810    3.414800
    9.600000    2.785659    3.426735    3.402143
    9.700000    2.835420    3.337566    3.454753
    9.800000    2.801747    3.290142    3.403484
    9.900000    2.730184    3.283077    3.260315
   10.000000    2.720967    3.188974    3.159435
   10.100000    2.718903    3.015439    3.196467
   10.200000    2.715160    2.918200    3.226069
   10.300000    2.634340    2.905659    3.074340
   10.400000    2.752765    2.992091    2.893601
   10.500000    2.893973    2.868165    2.824975
   10.600000    2.915193    2.740996    2.711406
   10.700000    2.822654    2.704341    2.656884
   11.000000    2.781575    2.494826    2.654797
   11.500000    2.159074    2.135417    2.269826
   12.000000    1.991673    1.962139    1.941729
   12.500000    1.888956    1.900467    1.850372
   13.000000    1.811963    1.825454    1.756943
   13.500000    1.809352    1.713255    1.743816
   14.000000    1.656167    1.703673    1.730616
   14.500000    1.669662    1.721042    1.744336
   15.000000    1.575053    1.659072    1.732673
   15.500000    1.387248    1.541596    1.644987
   16.000000    1.338775    1.416158    1.477798
   16.500000    1.287730    1.270627    1.334286
   17.000000    1.241049    1.176711    1.202149
   17.500000    1.069798    1.032973    1.077023
   18.000000    0.989621    0.922516    0.973451
   18.500000    0.890937    0.871428    0.845490
   19.000000    0.846207    0.858245    0.816605
   19.500000    0.771411    0.819626    0.795834
   20.000000    0.760009    0.751318    0.788598
   20.500000    0.726190    0.726295    0.736048
   21.000000    0.727705    0.680095    0.715662
   21.500000    0.688187    0.635131    0.645334
   22.000000    0.660516    0.618411    0.611735
   22.500000    0.611604    0.564597    0.565371
   23.000000    0.560427    0.529595    0.529993
```

Every transition under 30 eV was moved up by the 0.460 eV that brings the gap to HSE06's, with its dipole kept, and ε₁ was found again. That takes the mean static permittivity from 6.68 to 5.98, with principal values from 4.75 to 7.39.

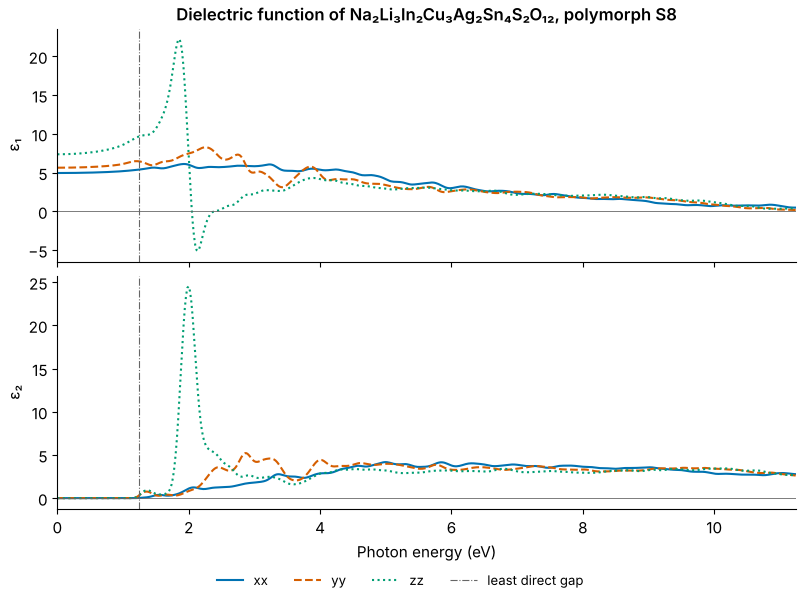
The real (top) and imaginary (bottom) diagonal parts of the dielectric tensor from independent transitions in r²SCAN+rVV10, moved up by 0.46 eV to HSE06's gap, smoothed by 0.05 eV.

The table gives the tensor that results, in the axes above, each value as a mean over 0.02 eV. The complex index is n + ik = √ε, the absorption coefficient is α = 4πk/λ, and the reflectance face on is |(√ε − 1)/(√ε + 1)|². In the table n, k and α are those of the mean of the tensor's diagonal, and R is the mean over its three principal polarisations.

| Energy (eV) | ε₁ xx | ε₁ yy | ε₁ zz | ε₁ xy | ε₁ xz | ε₁ yz | ε₂ xx | ε₂ yy | ε₂ zz | ε₂ xy | ε₂ xz | ε₂ yz | n | k | α (1/µm) | R (%) |
| --- | --- | --- | --- | --- | --- | --- | --- | --- | --- | --- | --- | --- | --- | --- | --- | --- |
| 0.0 | 4.95 | 5.63 | 7.36 | -0.36 | -0.28 | -0.11 | 0.00 | 0.00 | 0.00 | 0.00 | 0.00 | 0.00 | 2.445 | 0.000 | 0.00 | 17.4 |
| 0.3 | 4.96 | 5.66 | 7.44 | -0.37 | -0.28 | -0.12 | 0.00 | 0.00 | 0.00 | 0.00 | 0.00 | 0.00 | 2.454 | 0.000 | 0.00 | 17.5 |
| 0.4 | 4.98 | 5.68 | 7.50 | -0.37 | -0.29 | -0.12 | 0.00 | 0.00 | 0.00 | 0.00 | 0.00 | 0.00 | 2.461 | 0.000 | 0.00 | 17.6 |
| 0.5 | 5.00 | 5.72 | 7.59 | -0.38 | -0.29 | -0.13 | 0.00 | 0.00 | 0.00 | 0.00 | 0.00 | 0.00 | 2.470 | 0.000 | 0.00 | 17.7 |
| 0.6 | 5.02 | 5.76 | 7.70 | -0.39 | -0.30 | -0.14 | 0.00 | 0.00 | 0.00 | 0.00 | 0.00 | 0.00 | 2.482 | 0.000 | 0.00 | 17.9 |
| 0.7 | 5.05 | 5.81 | 7.84 | -0.40 | -0.31 | -0.16 | 0.00 | 0.00 | 0.00 | 0.00 | 0.00 | 0.00 | 2.497 | 0.000 | 0.00 | 18.1 |
| 0.8 | 5.09 | 5.88 | 8.02 | -0.41 | -0.32 | -0.18 | 0.00 | 0.00 | 0.00 | 0.00 | 0.00 | 0.00 | 2.516 | 0.000 | 0.00 | 18.3 |
| 0.9 | 5.13 | 5.97 | 8.25 | -0.43 | -0.33 | -0.22 | 0.00 | 0.00 | 0.00 | 0.00 | 0.00 | 0.00 | 2.540 | 0.000 | 0.00 | 18.6 |
| 1.0 | 5.18 | 6.10 | 8.57 | -0.45 | -0.33 | -0.29 | 0.00 | 0.00 | 0.00 | 0.00 | 0.00 | 0.00 | 2.572 | 0.000 | 0.00 | 19.0 |
| 1.1 | 5.26 | 6.34 | 9.04 | -0.50 | -0.32 | -0.44 | 0.00 | 0.00 | 0.00 | 0.00 | 0.00 | 0.00 | 2.623 | 0.000 | 0.00 | 19.6 |
| 1.2 | 5.34 | 6.52 | 9.54 | -0.54 | -0.33 | -0.56 | 0.00 | 0.00 | 0.00 | 0.00 | 0.00 | 0.00 | 2.671 | 0.000 | 0.00 | 20.2 |
| 1.3 | 5.44 | 6.38 | 9.84 | -0.49 | -0.42 | -0.40 | 0.05 | 0.73 | 0.81 | -0.19 | 0.19 | -0.72 | 2.689 | 0.099 | 1.30 | 20.6 |
| 1.4 | 5.60 | 5.94 | 9.81 | -0.32 | -0.68 | 0.26 | 0.12 | 0.79 | 0.98 | -0.21 | 0.23 | -0.87 | 2.670 | 0.118 | 1.67 | 20.4 |
| 1.5 | 5.67 | 6.00 | 10.57 | -0.31 | -0.83 | 0.41 | 0.38 | 0.24 | 0.39 | 0.00 | 0.00 | -0.23 | 2.724 | 0.062 | 0.94 | 20.8 |
| 1.6 | 5.49 | 6.45 | 12.18 | -0.46 | -0.80 | 0.13 | 0.36 | 0.33 | 0.45 | 0.03 | -0.08 | -0.21 | 2.836 | 0.067 | 1.09 | 21.9 |
| 1.7 | 5.71 | 6.44 | 14.73 | -0.50 | -0.98 | 0.20 | 0.26 | 0.43 | 0.50 | 0.00 | 0.04 | -0.21 | 2.994 | 0.066 | 1.13 | 23.3 |
| 1.8 | 5.92 | 6.74 | 21.15 | -0.57 | -1.68 | -0.02 | 0.40 | 0.26 | 3.38 | 0.02 | -0.08 | -0.21 | 3.363 | 0.200 | 3.65 | 26.1 |
| 1.9 | 6.13 | 7.23 | 22.96 | -0.70 | -2.39 | 0.43 | 0.68 | 0.48 | 18.04 | -0.01 | -1.46 | -0.74 | 3.592 | 0.891 | 17.15 | 29.3 |
| 2.0 | 6.06 | 7.45 | 6.63 | -0.73 | -0.83 | 0.90 | 1.15 | 0.84 | 27.08 | -0.25 | -3.52 | 0.66 | 3.042 | 1.593 | 32.29 | 31.5 |
| 2.1 | 5.63 | 7.72 | -6.63 | -0.51 | 1.85 | -0.96 | 1.28 | 1.06 | 16.37 | -0.13 | -2.26 | 0.32 | 2.106 | 1.481 | 31.53 | 33.5 |
| 2.2 | 5.58 | 8.24 | -3.43 | -0.85 | 1.43 | -0.43 | 1.01 | 1.61 | 6.82 | 0.08 | -0.41 | -1.15 | 2.017 | 0.779 | 17.38 | 30.4 |
| 2.3 | 5.76 | 8.28 | -0.54 | -1.15 | 0.71 | 0.79 | 1.11 | 2.65 | 5.55 | -0.35 | 0.03 | -1.33 | 2.232 | 0.695 | 16.21 | 25.9 |
| 2.4 | 5.69 | 7.67 | 0.11 | -0.90 | 0.18 | 1.54 | 1.25 | 3.56 | 5.39 | -0.59 | -0.13 | -0.32 | 2.249 | 0.756 | 18.38 | 25.2 |
| 2.5 | 5.71 | 6.69 | 0.20 | -0.91 | 0.09 | 1.12 | 1.24 | 3.54 | 4.23 | -0.57 | -0.33 | 0.37 | 2.164 | 0.694 | 17.58 | 22.9 |
| 2.6 | 5.75 | 6.67 | 0.81 | -0.96 | 0.15 | 0.92 | 1.30 | 3.13 | 3.84 | -0.81 | -0.48 | 0.47 | 2.191 | 0.628 | 16.56 | 21.0 |
| 2.7 | 5.88 | 7.21 | 0.78 | -0.85 | 0.25 | 0.97 | 1.39 | 3.24 | 3.01 | -0.89 | -0.42 | 0.58 | 2.224 | 0.572 | 15.65 | 20.3 |
| 2.8 | 5.89 | 7.39 | 1.79 | -0.95 | 0.18 | 1.08 | 1.61 | 4.86 | 2.34 | -1.26 | -0.50 | 1.41 | 2.328 | 0.631 | 17.89 | 18.5 |
| 2.9 | 5.84 | 5.21 | 2.23 | -0.32 | 0.41 | -0.21 | 1.73 | 5.34 | 2.74 | -1.54 | -0.60 | 1.92 | 2.229 | 0.734 | 21.59 | 19.2 |
| 3.0 | 5.81 | 4.97 | 2.15 | -0.10 | 0.59 | -0.87 | 1.81 | 4.03 | 2.41 | -1.17 | -0.47 | 1.16 | 2.170 | 0.634 | 19.27 | 17.9 |
| 3.1 | 5.87 | 5.20 | 2.68 | -0.16 | 0.73 | -0.96 | 1.88 | 4.38 | 2.31 | -1.21 | -0.22 | 0.78 | 2.234 | 0.640 | 20.10 | 18.4 |
| 3.2 | 6.06 | 4.65 | 2.74 | -0.05 | 0.66 | -1.24 | 2.05 | 4.56 | 2.49 | -1.26 | 0.03 | 0.38 | 2.225 | 0.681 | 22.10 | 19.0 |
| 3.3 | 5.99 | 3.83 | 2.67 | 0.18 | 0.54 | -1.09 | 2.70 | 4.63 | 2.43 | -1.47 | 0.31 | -0.39 | 2.173 | 0.749 | 25.05 | 18.8 |
| 3.4 | 5.32 | 2.98 | 2.60 | 0.70 | 0.05 | -0.40 | 2.79 | 3.61 | 2.17 | -1.25 | 0.38 | -0.61 | 2.032 | 0.702 | 24.21 | 16.8 |
| 3.5 | 5.23 | 3.35 | 2.83 | 0.73 | -0.07 | -0.08 | 2.49 | 2.39 | 1.69 | -0.75 | 0.04 | -0.29 | 2.023 | 0.541 | 19.20 | 14.5 |
| 3.6 | 5.23 | 4.24 | 3.40 | 0.51 | -0.06 | -0.10 | 2.53 | 2.02 | 1.57 | -0.61 | -0.09 | -0.08 | 2.126 | 0.480 | 17.52 | 15.0 |
| 3.7 | 5.13 | 5.03 | 3.87 | 0.42 | 0.06 | -0.19 | 2.37 | 2.09 | 1.70 | -0.57 | -0.27 | -0.02 | 2.212 | 0.464 | 17.39 | 16.1 |
| 3.8 | 5.45 | 5.71 | 4.23 | 0.28 | 0.23 | -0.31 | 2.35 | 2.72 | 2.06 | -0.65 | -0.18 | -0.02 | 2.322 | 0.511 | 19.69 | 17.8 |
| 3.9 | 5.53 | 5.82 | 4.34 | 0.37 | 0.17 | -0.38 | 2.69 | 3.84 | 2.49 | -0.88 | -0.15 | -0.24 | 2.373 | 0.634 | 25.06 | 19.5 |
| 4.0 | 5.35 | 4.77 | 4.16 | 0.72 | 0.25 | -0.17 | 2.90 | 4.60 | 2.90 | -0.92 | -0.19 | -0.37 | 2.308 | 0.751 | 30.44 | 20.2 |
| 4.1 | 5.28 | 3.92 | 3.96 | 1.04 | 0.32 | -0.05 | 2.87 | 4.04 | 2.90 | -0.58 | -0.13 | -0.30 | 2.220 | 0.737 | 30.62 | 19.2 |
| 4.2 | 5.40 | 4.14 | 4.07 | 0.86 | 0.35 | -0.02 | 2.97 | 3.60 | 3.06 | -0.19 | -0.03 | -0.34 | 2.247 | 0.714 | 30.38 | 18.9 |
| 4.3 | 5.37 | 4.16 | 3.77 | 0.76 | 0.28 | 0.21 | 3.34 | 3.75 | 3.39 | -0.19 | 0.05 | -0.33 | 2.246 | 0.778 | 33.93 | 19.7 |
| 4.4 | 5.14 | 4.10 | 3.59 | 0.77 | 0.21 | 0.30 | 3.45 | 3.70 | 3.24 | 0.01 | -0.03 | -0.06 | 2.212 | 0.783 | 34.94 | 19.2 |
| 4.5 | 5.06 | 4.18 | 3.51 | 0.49 | 0.36 | 0.18 | 3.65 | 3.84 | 3.39 | 0.19 | -0.03 | 0.08 | 2.219 | 0.818 | 37.29 | 19.6 |
| 4.6 | 4.71 | 3.90 | 3.28 | 0.26 | 0.39 | 0.07 | 3.79 | 4.12 | 3.33 | 0.03 | 0.16 | 0.14 | 2.170 | 0.864 | 40.27 | 19.6 |
| 4.7 | 4.64 | 3.59 | 3.28 | 0.28 | 0.25 | -0.06 | 3.59 | 3.96 | 3.26 | -0.10 | 0.28 | 0.07 | 2.133 | 0.844 | 40.22 | 19.0 |
| 4.8 | 4.69 | 3.55 | 3.12 | 0.28 | 0.08 | 0.04 | 3.83 | 3.84 | 3.37 | -0.13 | 0.27 | -0.01 | 2.130 | 0.865 | 42.07 | 19.3 |
| 4.9 | 4.52 | 3.57 | 3.00 | 0.36 | 0.08 | 0.02 | 4.01 | 3.88 | 3.20 | -0.20 | 0.15 | 0.18 | 2.112 | 0.875 | 43.46 | 19.2 |
| 5.0 | 4.14 | 3.40 | 2.93 | 0.32 | 0.04 | -0.16 | 4.24 | 3.99 | 3.23 | -0.05 | 0.24 | 0.11 | 2.082 | 0.918 | 46.53 | 19.4 |
| 5.1 | 3.79 | 3.18 | 2.79 | 0.20 | -0.08 | -0.10 | 3.99 | 3.97 | 3.07 | -0.27 | 0.14 | 0.03 | 2.021 | 0.909 | 46.98 | 18.7 |
| 5.2 | 3.82 | 3.00 | 2.87 | 0.51 | -0.03 | -0.13 | 3.88 | 3.86 | 2.91 | -0.38 | 0.05 | 0.10 | 2.003 | 0.886 | 46.72 | 18.4 |
| 5.3 | 3.65 | 2.88 | 2.97 | 0.67 | -0.03 | -0.23 | 3.99 | 3.71 | 2.88 | -0.15 | 0.04 | 0.05 | 1.988 | 0.887 | 47.66 | 18.3 |
| 5.4 | 3.39 | 2.84 | 3.01 | 0.68 | 0.02 | -0.23 | 3.75 | 3.54 | 2.95 | 0.02 | -0.02 | -0.01 | 1.960 | 0.870 | 47.63 | 17.8 |
| 5.5 | 3.57 | 2.94 | 3.01 | 0.61 | 0.09 | -0.27 | 3.59 | 3.38 | 2.94 | 0.24 | 0.03 | -0.05 | 1.969 | 0.839 | 46.75 | 17.3 |
| 5.6 | 3.61 | 3.14 | 3.08 | 0.38 | 0.08 | -0.26 | 3.62 | 3.41 | 3.02 | 0.31 | 0.11 | -0.11 | 1.996 | 0.840 | 47.65 | 17.5 |
| 5.7 | 3.77 | 3.16 | 3.02 | 0.31 | 0.01 | -0.32 | 3.77 | 3.78 | 3.16 | 0.22 | 0.15 | -0.18 | 2.024 | 0.882 | 50.95 | 18.4 |
| 5.8 | 3.57 | 2.65 | 2.90 | 0.29 | -0.08 | -0.23 | 4.15 | 3.92 | 3.18 | 0.30 | 0.11 | -0.37 | 1.983 | 0.946 | 55.61 | 18.9 |
| 5.9 | 3.07 | 2.43 | 2.84 | 0.05 | -0.06 | -0.06 | 4.14 | 3.46 | 3.21 | 0.29 | 0.01 | -0.31 | 1.914 | 0.942 | 56.31 | 18.3 |
| 6.0 | 2.95 | 2.61 | 2.70 | 0.01 | 0.00 | -0.11 | 3.73 | 3.27 | 3.19 | 0.03 | 0.07 | -0.29 | 1.888 | 0.900 | 54.75 | 17.4 |
| 6.1 | 3.19 | 2.73 | 2.68 | 0.18 | -0.12 | -0.05 | 3.66 | 3.27 | 3.09 | -0.02 | 0.09 | -0.41 | 1.907 | 0.876 | 54.15 | 17.2 |
| 6.2 | 3.23 | 2.83 | 2.71 | 0.23 | -0.16 | 0.14 | 3.92 | 3.32 | 3.14 | 0.04 | -0.08 | -0.37 | 1.931 | 0.896 | 56.28 | 17.8 |
| 6.3 | 2.97 | 2.82 | 2.62 | 0.23 | 0.01 | 0.14 | 4.06 | 3.50 | 3.15 | 0.08 | -0.16 | -0.24 | 1.916 | 0.932 | 59.51 | 18.2 |
| 6.4 | 2.77 | 2.67 | 2.58 | 0.22 | 0.09 | 0.12 | 3.97 | 3.59 | 3.11 | 0.13 | -0.05 | -0.25 | 1.887 | 0.942 | 61.11 | 18.1 |
| 6.5 | 2.61 | 2.50 | 2.59 | 0.16 | 0.10 | 0.14 | 3.92 | 3.58 | 3.06 | 0.18 | 0.01 | -0.27 | 1.860 | 0.946 | 62.35 | 18.0 |
| 6.6 | 2.56 | 2.40 | 2.69 | 0.05 | 0.06 | 0.26 | 3.70 | 3.48 | 3.11 | 0.13 | 0.08 | -0.31 | 1.848 | 0.929 | 62.12 | 17.7 |
| 6.7 | 2.67 | 2.33 | 2.65 | 0.12 | -0.01 | 0.38 | 3.71 | 3.36 | 3.32 | 0.04 | 0.07 | -0.14 | 1.851 | 0.936 | 63.56 | 17.9 |
| 6.8 | 2.64 | 2.44 | 2.40 | 0.10 | -0.03 | 0.30 | 3.79 | 3.24 | 3.43 | 0.09 | 0.04 | -0.01 | 1.841 | 0.947 | 65.26 | 17.9 |
| 6.9 | 2.54 | 2.53 | 2.16 | 0.09 | -0.02 | 0.24 | 3.90 | 3.32 | 3.30 | 0.03 | 0.01 | 0.02 | 1.826 | 0.961 | 67.20 | 18.0 |
| 7.0 | 2.32 | 2.54 | 2.11 | 0.16 | 0.02 | 0.19 | 3.88 | 3.41 | 3.09 | 0.00 | 0.03 | 0.04 | 1.801 | 0.961 | 68.15 | 17.8 |
| 7.1 | 2.23 | 2.50 | 2.20 | 0.21 | -0.02 | 0.14 | 3.72 | 3.51 | 2.99 | 0.11 | 0.10 | 0.05 | 1.793 | 0.950 | 68.37 | 17.6 |
| 7.2 | 2.26 | 2.43 | 2.26 | 0.07 | -0.12 | 0.12 | 3.71 | 3.66 | 3.00 | 0.11 | 0.05 | -0.04 | 1.800 | 0.960 | 70.04 | 17.8 |
| 7.3 | 2.14 | 2.18 | 2.28 | 0.13 | -0.07 | 0.22 | 3.73 | 3.74 | 3.06 | 0.00 | -0.05 | 0.00 | 1.781 | 0.986 | 72.96 | 18.2 |
| 7.4 | 2.04 | 2.01 | 2.24 | 0.20 | 0.02 | 0.17 | 3.57 | 3.62 | 3.08 | 0.05 | 0.01 | 0.10 | 1.748 | 0.979 | 73.45 | 17.9 |
| 7.5 | 2.23 | 1.90 | 2.18 | 0.20 | -0.07 | 0.13 | 3.47 | 3.58 | 3.17 | 0.15 | 0.08 | 0.09 | 1.748 | 0.975 | 74.10 | 17.8 |
| 7.6 | 2.24 | 1.79 | 2.05 | 0.09 | -0.13 | 0.08 | 3.72 | 3.42 | 3.09 | 0.17 | 0.03 | 0.08 | 1.731 | 0.985 | 75.88 | 17.8 |
| 7.7 | 2.06 | 1.85 | 2.06 | 0.08 | -0.18 | 0.12 | 3.75 | 3.31 | 3.06 | 0.08 | -0.03 | 0.04 | 1.719 | 0.982 | 76.61 | 17.7 |
| 7.8 | 1.94 | 1.84 | 1.98 | 0.17 | -0.15 | 0.12 | 3.78 | 3.32 | 3.02 | 0.07 | -0.14 | 0.13 | 1.703 | 0.990 | 78.25 | 17.8 |
| 7.9 | 1.77 | 1.83 | 2.03 | 0.21 | -0.07 | 0.03 | 3.73 | 3.27 | 2.94 | 0.18 | -0.16 | 0.12 | 1.686 | 0.982 | 78.63 | 17.5 |
| 8.0 | 1.74 | 1.82 | 2.03 | 0.12 | -0.04 | 0.04 | 3.62 | 3.34 | 2.96 | 0.27 | -0.16 | 0.07 | 1.682 | 0.982 | 79.64 | 17.5 |
| 8.1 | 1.67 | 1.64 | 2.06 | 0.01 | 0.01 | 0.03 | 3.64 | 3.26 | 2.91 | 0.24 | -0.18 | 0.11 | 1.661 | 0.984 | 80.79 | 17.5 |
| 8.2 | 1.57 | 1.69 | 2.12 | 0.00 | 0.07 | -0.04 | 3.52 | 3.08 | 2.95 | 0.17 | -0.14 | 0.09 | 1.651 | 0.965 | 80.17 | 17.1 |
| 8.3 | 1.61 | 1.78 | 2.15 | 0.03 | 0.05 | -0.05 | 3.46 | 3.09 | 3.02 | 0.17 | -0.08 | 0.00 | 1.663 | 0.959 | 80.64 | 17.0 |
| 8.4 | 1.55 | 1.80 | 2.12 | 0.00 | 0.03 | 0.01 | 3.46 | 3.09 | 3.15 | 0.24 | -0.11 | -0.02 | 1.664 | 0.972 | 82.74 | 17.3 |
| 8.5 | 1.60 | 1.84 | 2.00 | -0.11 | 0.09 | 0.03 | 3.37 | 3.15 | 3.18 | 0.23 | -0.14 | -0.02 | 1.662 | 0.973 | 83.85 | 17.3 |
| 8.6 | 1.61 | 1.77 | 1.96 | -0.18 | 0.15 | 0.06 | 3.49 | 3.21 | 3.20 | 0.13 | -0.05 | -0.01 | 1.662 | 0.991 | 86.41 | 17.7 |
| 8.7 | 1.49 | 1.75 | 1.87 | -0.13 | 0.07 | 0.07 | 3.49 | 3.19 | 3.24 | 0.02 | 0.02 | 0.03 | 1.647 | 1.004 | 88.50 | 17.8 |
| 8.8 | 1.46 | 1.74 | 1.76 | -0.07 | 0.01 | 0.02 | 3.50 | 3.18 | 3.16 | 0.03 | -0.02 | 0.03 | 1.632 | 1.005 | 89.64 | 17.8 |
| 8.9 | 1.38 | 1.79 | 1.86 | -0.06 | 0.01 | 0.05 | 3.51 | 3.20 | 3.11 | 0.04 | -0.08 | -0.03 | 1.636 | 1.000 | 90.22 | 17.7 |
| 9.0 | 1.30 | 1.80 | 1.85 | -0.08 | 0.07 | 0.13 | 3.59 | 3.32 | 3.26 | 0.04 | -0.08 | 0.00 | 1.646 | 1.030 | 93.94 | 18.4 |
| 9.1 | 1.06 | 1.69 | 1.69 | -0.09 | 0.07 | 0.13 | 3.52 | 3.42 | 3.30 | -0.03 | -0.08 | 0.10 | 1.613 | 1.058 | 97.61 | 18.9 |
| 9.2 | 1.04 | 1.58 | 1.67 | 0.01 | 0.13 | 0.05 | 3.40 | 3.46 | 3.19 | -0.07 | -0.07 | 0.14 | 1.592 | 1.052 | 98.10 | 18.7 |
| 9.3 | 0.95 | 1.47 | 1.72 | 0.08 | 0.16 | -0.01 | 3.34 | 3.44 | 3.34 | 0.03 | 0.00 | 0.11 | 1.585 | 1.064 | 100.33 | 19.0 |
| 9.4 | 0.95 | 1.45 | 1.49 | 0.02 | 0.10 | -0.03 | 3.27 | 3.42 | 3.39 | 0.11 | 0.10 | 0.05 | 1.566 | 1.073 | 102.27 | 19.1 |
| 9.5 | 0.85 | 1.38 | 1.43 | -0.07 | 0.00 | 0.03 | 3.27 | 3.52 | 3.31 | 0.11 | 0.06 | 0.02 | 1.549 | 1.086 | 104.61 | 19.4 |
| 9.6 | 0.77 | 1.21 | 1.35 | -0.09 | 0.02 | 0.07 | 3.12 | 3.50 | 3.28 | 0.05 | 0.00 | 0.06 | 1.515 | 1.088 | 105.90 | 19.4 |
| 9.7 | 0.83 | 1.17 | 1.39 | -0.10 | 0.02 | 0.07 | 3.04 | 3.43 | 3.21 | 0.02 | 0.02 | 0.10 | 1.507 | 1.070 | 105.19 | 18.9 |
| 9.8 | 0.80 | 1.12 | 1.41 | -0.09 | -0.01 | 0.01 | 3.07 | 3.50 | 3.31 | -0.03 | 0.00 | 0.12 | 1.515 | 1.087 | 107.99 | 19.4 |
| 9.9 | 0.67 | 0.93 | 1.30 | -0.06 | 0.03 | 0.02 | 3.00 | 3.48 | 3.41 | -0.03 | -0.02 | 0.09 | 1.484 | 1.111 | 111.50 | 19.9 |
| 10.0 | 0.69 | 0.88 | 1.16 | -0.08 | 0.02 | 0.03 | 2.81 | 3.40 | 3.42 | -0.06 | 0.02 | 0.15 | 1.457 | 1.101 | 111.64 | 19.7 |
| 10.1 | 0.80 | 0.77 | 1.08 | -0.02 | -0.02 | -0.05 | 2.80 | 3.41 | 3.42 | -0.12 | -0.01 | 0.17 | 1.451 | 1.107 | 113.28 | 19.7 |
| 10.2 | 0.76 | 0.69 | 0.92 | 0.06 | -0.01 | -0.08 | 2.83 | 3.30 | 3.45 | -0.08 | -0.05 | 0.11 | 1.428 | 1.118 | 115.57 | 20.0 |
| 10.3 | 0.72 | 0.63 | 0.73 | 0.06 | 0.03 | -0.09 | 2.78 | 3.30 | 3.36 | 0.00 | -0.08 | 0.12 | 1.400 | 1.124 | 117.38 | 20.2 |
| 10.4 | 0.75 | 0.51 | 0.68 | 0.00 | 0.08 | -0.12 | 2.72 | 3.26 | 3.19 | 0.02 | -0.05 | 0.07 | 1.373 | 1.113 | 117.34 | 20.0 |
| 10.5 | 0.77 | 0.38 | 0.71 | -0.03 | 0.05 | -0.11 | 2.71 | 3.11 | 3.16 | -0.04 | 0.00 | 0.07 | 1.356 | 1.104 | 117.51 | 19.9 |
| 10.6 | 0.76 | 0.39 | 0.65 | 0.02 | 0.03 | -0.16 | 2.73 | 2.98 | 3.22 | -0.07 | -0.03 | 0.02 | 1.348 | 1.103 | 118.52 | 19.9 |
| 10.7 | 0.73 | 0.43 | 0.44 | 0.06 | 0.07 | -0.10 | 2.67 | 2.89 | 3.19 | -0.03 | -0.02 | -0.04 | 1.322 | 1.103 | 119.67 | 20.0 |
| 10.8 | 0.85 | 0.47 | 0.32 | 0.03 | 0.04 | -0.08 | 2.65 | 2.94 | 2.99 | -0.01 | 0.00 | -0.01 | 1.316 | 1.088 | 119.12 | 19.7 |
| 10.9 | 0.85 | 0.31 | 0.34 | 0.04 | 0.05 | -0.10 | 2.83 | 2.96 | 2.86 | -0.02 | -0.06 | -0.01 | 1.309 | 1.102 | 121.73 | 20.1 |
| 11.0 | 0.71 | 0.22 | 0.32 | 0.05 | 0.14 | -0.10 | 2.91 | 2.80 | 2.78 | -0.02 | 0.00 | -0.04 | 1.280 | 1.105 | 123.21 | 20.4 |
| 11.1 | 0.54 | 0.23 | 0.35 | 0.09 | 0.05 | -0.06 | 2.90 | 2.74 | 2.68 | -0.02 | 0.09 | -0.08 | 1.259 | 1.100 | 123.77 | 20.3 |
| 11.2 | 0.48 | 0.17 | 0.40 | 0.12 | 0.00 | 0.00 | 2.78 | 2.65 | 2.67 | 0.07 | 0.02 | -0.04 | 1.239 | 1.090 | 123.69 | 20.2 |
| 11.5 | 0.32 | 0.20 | 0.24 | -0.03 | 0.03 | 0.02 | 2.80 | 2.48 | 2.66 | 0.02 | 0.07 | -0.04 | 1.207 | 1.097 | 127.85 | 20.5 |
| 12.0 | 0.09 | 0.20 | 0.19 | -0.06 | 0.01 | -0.05 | 2.13 | 2.15 | 2.23 | -0.02 | -0.04 | -0.05 | 1.080 | 1.004 | 122.16 | 19.1 |
| 12.5 | 0.27 | 0.20 | 0.27 | 0.04 | 0.05 | 0.00 | 2.00 | 1.93 | 1.94 | -0.02 | -0.05 | -0.09 | 1.052 | 0.929 | 117.70 | 17.1 |
| 13.0 | 0.27 | 0.35 | 0.32 | 0.02 | 0.07 | -0.03 | 1.87 | 1.90 | 1.84 | 0.08 | 0.02 | -0.02 | 1.050 | 0.890 | 117.26 | 15.9 |
| 13.5 | 0.30 | 0.29 | 0.41 | -0.08 | 0.07 | 0.05 | 1.80 | 1.82 | 1.77 | 0.07 | 0.03 | -0.02 | 1.039 | 0.865 | 118.32 | 15.3 |
| 14.0 | 0.26 | 0.35 | 0.48 | -0.09 | 0.03 | 0.04 | 1.79 | 1.71 | 1.76 | -0.04 | 0.07 | 0.04 | 1.038 | 0.845 | 119.92 | 14.8 |
| 14.5 | 0.29 | 0.35 | 0.36 | -0.08 | 0.01 | 0.02 | 1.65 | 1.69 | 1.72 | -0.07 | 0.09 | -0.03 | 1.014 | 0.832 | 122.33 | 14.6 |
| 15.0 | 0.24 | 0.29 | 0.37 | 0.00 | -0.05 | 0.02 | 1.65 | 1.74 | 1.75 | -0.07 | 0.07 | -0.01 | 1.009 | 0.849 | 129.06 | 15.2 |
| 15.5 | 0.11 | 0.15 | 0.22 | 0.02 | -0.05 | -0.02 | 1.55 | 1.65 | 1.74 | -0.11 | 0.05 | -0.02 | 0.952 | 0.865 | 135.93 | 16.5 |
| 16.0 | 0.16 | 0.11 | 0.09 | 0.08 | -0.03 | 0.02 | 1.38 | 1.54 | 1.63 | -0.02 | -0.03 | 0.03 | 0.907 | 0.837 | 135.81 | 16.4 |
| 16.5 | 0.17 | 0.01 | -0.01 | 0.04 | -0.02 | -0.02 | 1.34 | 1.40 | 1.46 | -0.03 | -0.01 | 0.01 | 0.853 | 0.819 | 137.03 | 16.9 |
| 17.0 | 0.19 | 0.05 | -0.02 | 0.08 | -0.02 | -0.01 | 1.29 | 1.27 | 1.32 | -0.04 | -0.03 | -0.02 | 0.828 | 0.783 | 134.88 | 16.3 |
| 17.5 | 0.07 | 0.00 | -0.03 | 0.04 | 0.05 | 0.02 | 1.23 | 1.17 | 1.19 | 0.04 | -0.01 | -0.03 | 0.779 | 0.770 | 136.51 | 17.1 |
| 18.0 | 0.06 | -0.02 | -0.02 | 0.01 | 0.01 | 0.02 | 1.06 | 1.01 | 1.07 | 0.02 | 0.02 | -0.01 | 0.725 | 0.722 | 131.67 | 17.1 |
| 18.5 | 0.09 | 0.07 | 0.02 | 0.00 | -0.01 | 0.03 | 0.98 | 0.92 | 0.97 | 0.00 | 0.00 | 0.00 | 0.713 | 0.671 | 125.81 | 15.7 |
| 19.0 | 0.12 | 0.14 | 0.08 | 0.01 | 0.00 | 0.01 | 0.88 | 0.87 | 0.85 | 0.02 | 0.04 | 0.04 | 0.702 | 0.616 | 118.58 | 14.3 |
| 19.5 | 0.17 | 0.16 | 0.16 | 0.00 | -0.02 | -0.01 | 0.85 | 0.86 | 0.82 | -0.01 | 0.00 | 0.02 | 0.715 | 0.589 | 116.44 | 13.0 |
| 20.0 | 0.22 | 0.17 | 0.17 | 0.00 | 0.00 | 0.00 | 0.77 | 0.81 | 0.79 | -0.01 | -0.01 | 0.02 | 0.706 | 0.561 | 113.65 | 12.4 |
| 20.5 | 0.20 | 0.19 | 0.18 | 0.01 | 0.00 | -0.01 | 0.75 | 0.75 | 0.79 | -0.01 | 0.00 | 0.01 | 0.699 | 0.547 | 113.68 | 12.2 |
| 21.0 | 0.24 | 0.19 | 0.19 | 0.01 | 0.02 | -0.01 | 0.73 | 0.73 | 0.73 | 0.01 | -0.02 | -0.01 | 0.694 | 0.525 | 111.70 | 11.8 |
| 21.5 | 0.24 | 0.19 | 0.15 | 0.03 | 0.00 | 0.01 | 0.72 | 0.67 | 0.71 | 0.00 | 0.00 | 0.00 | 0.677 | 0.516 | 112.47 | 12.1 |
| 22.0 | 0.25 | 0.21 | 0.19 | 0.03 | 0.02 | 0.00 | 0.69 | 0.64 | 0.65 | -0.02 | 0.00 | 0.01 | 0.674 | 0.488 | 108.78 | 11.4 |
| 22.5 | 0.21 | 0.21 | 0.17 | 0.01 | 0.01 | 0.01 | 0.66 | 0.62 | 0.60 | 0.02 | 0.01 | 0.00 | 0.652 | 0.478 | 109.01 | 11.9 |
| 23.0 | 0.20 | 0.20 | 0.19 | 0.02 | -0.01 | 0.00 | 0.61 | 0.56 | 0.56 | 0.02 | 0.00 | 0.01 | 0.635 | 0.454 | 105.88 | 11.8 |
| 23.5 | 0.19 | 0.22 | 0.19 | 0.00 | 0.00 | -0.01 | 0.55 | 0.53 | 0.52 | 0.02 | 0.01 | 0.00 | 0.621 | 0.430 | 102.52 | 11.7 |

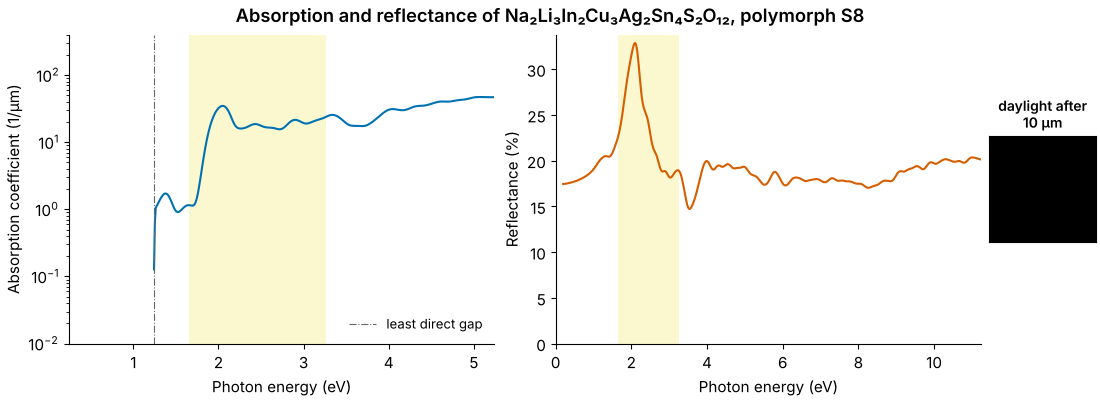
The absorption coefficient of the mean permittivity (left), and the reflectance face on as a mean over polarisations, smoothed by 0.05 eV (middle), moved up by 0.46 eV to HSE06's gap. Yellow marks the visible range. The square is the colour of daylight after 10 µm of the crystal, with no loss to reflection.

Daylight that has passed 10 µm of the crystal has the CIELAB coordinates L* 0, a* 0, b* 0, which is black. With no shift it has L* 0, a* 0, b* 0, which is black. Daylight and the eye are the CIE's standards, D65 and the observer of 1931.

These are the most prominent peaks of the mean ε₂ between bands below 11 eV, after smoothing by 0.1 eV. The shares are those of the transitions within 0.25 eV of each, by the shells on which they start and end.

| Energy (eV) | ε₂ | Largest shares |
| --- | --- | --- |
| 2.00 | 7.19 | Cu d → Cu p 8% |
| 4.98 | 3.73 | Cu d → O p 9% |

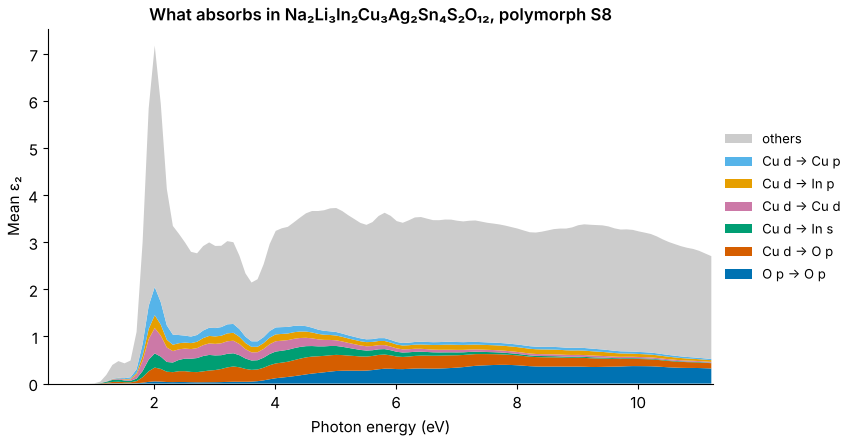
The mean ε₂, moved up by 0.46 eV to HSE06's gap, smoothed by 0.1 eV and split by the shells on which its transitions start and end. The shares are those at the coarser mesh's points, by the states' weights in the atoms' spheres.

#### Energy loss and films

A fast electron loses energy in proportion to −Im(1/ε), which peaks at a plasmon, where ε₁ passes through zero. A peak at which ε₁ stays far from zero comes from transitions between bands, and the main plasmon can lie above the range shown. Local fields, which are left out, move such peaks, and transitions above 30 eV count here only by their static part. The curve is highest near the end of its range, and isn't reliable there, since local fields can damp such a rise strongly and the calculated bands are running out.

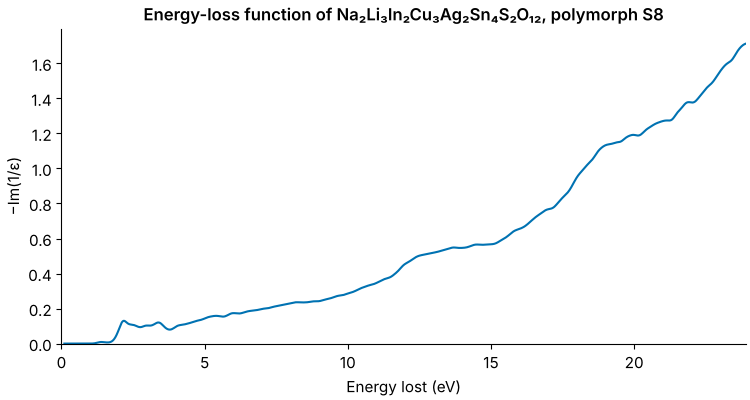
The loss function of the mean permittivity, as fast electrons would see it at small angles, moved up by 0.46 eV to HSE06's gap, smoothed by 0.1 eV.

A free-standing film of thickness d passes the share |(1 − r²) e^(iδ) / (1 − r² e^(2iδ))|² of the light, with r = (√ε − 1)/(√ε + 1) and δ = 2π √ε d/λ. The table gives it in %, for the mean permittivity.

| Wavelength (nm) | 50 nm | 200 nm | 1000 nm |
| --- | --- | --- | --- |
| 193 | 3.9 | 0.0 | 0.0 |
| 248 | 7.9 | 0.0 | 0.0 |
| 355 | 28.2 | 1.6 | 0.0 |
| 405 | 25.8 | 1.6 | 0.0 |
| 486 | 28.2 | 2.7 | 0.0 |
| 589 | 14.6 | 0.2 | 0.0 |
| 656 | 16.4 | 2.1 | 0.0 |
| 1064 | 60.6 | 100.0 | 100.0 |
| 1550 | 78.9 | 52.8 | 64.6 |
| 2500 | 91.0 | 51.2 | 99.4 |

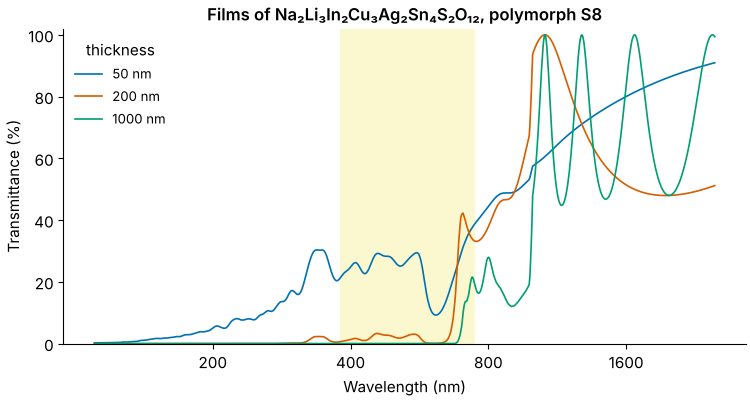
The transmittance of free-standing films of fine grains, with their interference fringes, moved up by 0.46 eV to HSE06's gap. Yellow marks the visible range.

#### Refractive index

Under the gap the principal indices are the roots of the tensor's eigenvalues, and the birefringence is the greatest less the least. The lattice's part, which lowers the index in the infrared, is left out.

| Wavelength (nm) | Least | Middle | Greatest | Mean | Birefringence |
| --- | --- | --- | --- | --- | --- |
| 1550 | 2.207 | 2.460 | 2.840 | 2.502 | 0.633 |
| 2500 | 2.190 | 2.424 | 2.761 | 2.458 | 0.571 |
| 5000 | 2.183 | 2.410 | 2.729 | 2.441 | 0.547 |

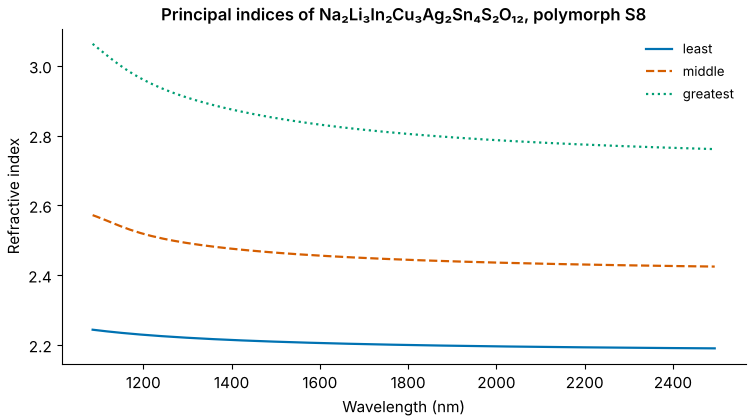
The three principal refractive indices where the crystal doesn't absorb by direct transitions, moved up by 0.46 eV to HSE06's gap. The lattice's part is left out.

Up to 0.93 eV the mean permittivity fits Sellmeier's form n² = 4.3719 + 1.6071 λ²/(λ² − 0.43064), with λ in µm, and misses by 5.7e-04 as a root mean square. From it come the group index, n − λ dn/dλ, and the dispersion of the group velocity, λ³/(2πc²) d²n/dλ². The lattice's part, which turns the dispersion negative in the infrared, is left out.

| Wavelength (nm) | Index | Group index | Dispersion (fs²/mm) |
| --- | --- | --- | --- |
| 1550 | 2.516 | 2.686 | 1776 |
| 2500 | 2.469 | 2.521 | 750 |

#### Excitons

The gap is indirect, so this is the exciton between the two band edges, and not the one that light makes directly. The band structure's run gave the edges' curvatures along x, y and z, as inverse masses in units of the free electron's: 0.199, 0.525, 1.060 for holes and 0.588, 1.622, 1.690 for electrons. Their means are 0.595 and 1.300, so the reduced mass is μ = 1/(0.595 + 1.300) = 0.528. With the electronic permittivity ε = 5.98, the hydrogen model binds an exciton by 13.606 eV × μ/ε² = 201 meV, at a radius of 0.529 Å × ε/μ = 6.0 Å. That radius is under 8 Å, the least at which the model is trusted here, so the number only says that the exciton is tightly bound.

#### As a solar absorber

A film of thickness d with a mirror behind it absorbs the share 1 − exp(−2αd) of each energy in the standard spectrum AM1.5G (ASTM G173, 1000 W/m²), which gives its short-circuit current J. Its dark current is taken as the emission of a perfect absorber with its gap of 1.2118 eV, without spin–orbit coupling, at 300 K: J₀ = 2πq (kT)³ (x² + 2x + 2) exp(−x)/(h³c²) = 2.76e-15 mA/cm², with q the electron's charge and x the gap over kT. So a weak edge lowers the current, and isn't allowed to raise the open-circuit voltage, V = kT ln(J/J₀ + 1)/q. The efficiency is the greatest power on the diode's curve, J × V × the fill factor, over the sunlight's. All the sunlight above the gap would give 39.4 mA/cm² and 33.3%, which is Shockley and Queisser's limit. Defects, reflection and transport are left out.

| Thickness (nm) | J (mA/cm²) | Share of the light above the gap (%) | V (V) | Fill factor | Efficiency (%) |
| --- | --- | --- | --- | --- | --- |
| 50 | 18.46 | 47 | 0.942 | 0.877 | 15.2 |
| 100 | 22.88 | 58 | 0.948 | 0.877 | 19.0 |
| 200 | 26.73 | 68 | 0.952 | 0.878 | 22.3 |
| 500 | 32.51 | 82 | 0.957 | 0.878 | 27.3 |
| 1000 | 36.12 | 92 | 0.959 | 0.878 | 30.4 |
| 2000 | 37.64 | 96 | 0.960 | 0.878 | 31.8 |
| 5000 | 37.93 | 96 | 0.961 | 0.878 | 32.0 |

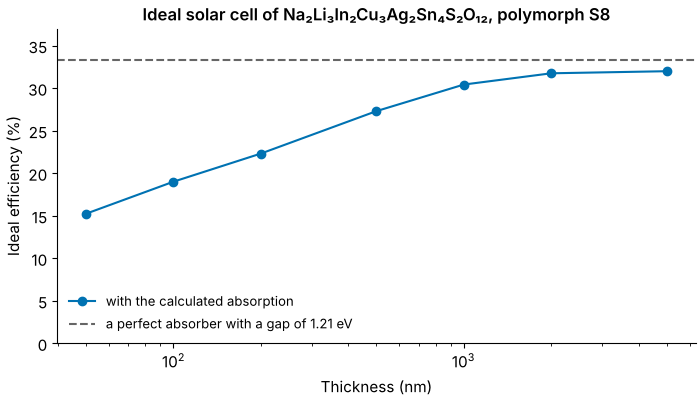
An ideal solar cell's efficiency against the film's thickness, with two passes of the light and a perfect absorber's dark current.

#### Error bars

Each value was found again from the coarser mesh's spectrum, and with the gap raised by its own error bar. Its error bar is the root of the sum of the two changes' squares. That covers the sampling of the Brillouin zone alone. The last column has each value with r²SCAN+rVV10's own gap, and so shows how much it hangs on the functional. Neither covers excitons, local fields or the lattice's motion.

|  | Finer mesh | Coarser mesh | Gap raised by its error bar | ± | With no shift |
| --- | --- | --- | --- | --- | --- |
| Mean electronic permittivity after the shift | 5.978 | 6.512 | 5.906 | 0.538 | 6.677 |
| Least principal permittivity | 4.753 | 4.762 | 4.714 | 0.040 | 5.101 |
| Greatest principal permittivity | 7.395 | 8.728 | 7.278 | 1.338 | 8.561 |
| Mean index at 1550 nm | 2.5023 | 2.6221 | 2.4822 | 0.1215 | – |
| Birefringence at 1550 nm without local fields | 0.6331 | 0.9218 | 0.6115 | 0.2895 | – |
| Energy at which absorption first reaches 1 per µm (eV) | 1.259 | 1.252 | 1.318 | 0.059 | 0.876 |
| Absorption 0.5 eV above the least direct gap (1/µm) | 1.41 | 2.30 | 1.46 | 0.89 | 1.02 |
| Absorption 1 eV above the least direct gap (1/µm) | 16.03 | 12.19 | 16.49 | 3.87 | 12.45 |
| Ideal solar efficiency of a 500 nm film (%) | 27.30 | 28.49 | 27.68 | 1.24 | 19.90 |
| Ideal solar efficiency of a 2 µm film (%) | 31.75 | 31.46 | 31.92 | 0.34 | 23.62 |
| Solar limit of a perfect absorber with the same gap (%) | 33.29 | 33.29 | 32.94 | 0.35 | 25.05 |
| Reflectance at 589 nm (%) | 33.50 | 37.33 | 32.46 | 3.97 | 21.04 |

The error bar of HSE06's gaps is the 0.0588 eV between its two meshes, and covers the mesh alone.

#### Limits

The shift rests on HSE06. Another hybrid can give another gap, which the error bars don't cover.

The exciton's radius is too small for the hydrogen model, so its binding is only a rough size.

Local fields differ between the axes, so they can change the birefringence by far more than its error bar here. A self-consistent response to a field includes them, and this spectrum doesn't.

Gaussians at a few k-points give the absorption just above the edge as separate bumps, and what they spill under the least direct gap is cut from ε₂ but kept in ε₁. So the onset and any thin film's efficiency are rough.



Further known sources of error: the limited number of empty bands.

## Carrier masses of Na2Li3In2Cu3Ag2Sn4S2O12 (S8)

The bands are VASP's, in r²SCAN, with a Hubbard U where the polymorph has one.

The values are those of state S8, which stands for the polymorph.

### The bands

The cell, in Å, is the one relaxed in r²SCAN+rVV10, with 60 atoms. Tensors below are in its Cartesian frame, directions in square brackets are the nearest short multiples of its vectors, within 8°, and k-points are fractions of its reciprocal vectors.

```
    9.0010    -0.0148    -0.0126
   -3.3118     8.7783     0.0020
   -0.3760    -0.1699    10.7086
```

The density was found in r²SCAN without spin–orbit coupling, in VASP, with plane waves to 500 eV on a 3×3×3 mesh. rVV10, which serves the forces, is left out.

VASP printed these iterations, with the energy, its change and the residuals:

```
       N       E                     dE             d eps       ncg     rms          rms(c)
DAV:   1    -0.729906926201E+03   -0.72991E+03   -0.13795E+01 15608   0.352E+01    0.961E+00
DAV:   2    -0.729187091976E+03    0.71983E+00   -0.45904E+00 15888   0.290E+01    0.508E+00
DAV:   3    -0.729078986492E+03    0.10811E+00   -0.16668E+00 15904   0.121E+01    0.264E+00
DAV:   4    -0.729089805892E+03   -0.10819E-01   -0.66889E-01 16600   0.657E+00    0.190E+00
DAV:   5    -0.729097900926E+03   -0.80950E-02   -0.18275E-01 15632   0.355E+00    0.153E+00
DAV:   6    -0.729098662868E+03   -0.76194E-03   -0.44371E-02 14208   0.190E+00    0.124E+00
DAV:   7    -0.729099294665E+03   -0.63180E-03   -0.22528E-02 14704   0.113E+00    0.348E-01
DAV:   8    -0.729099383777E+03   -0.89112E-04   -0.10764E-02 12976   0.972E-01    0.203E-01
DAV:   9    -0.729099539065E+03   -0.15529E-03   -0.38544E-03  9888   0.418E-01    0.154E-01
DAV:  10    -0.729099724197E+03   -0.18513E-03   -0.25615E-03  8560   0.232E-01    0.728E-02
DAV:  11    -0.729099721895E+03    0.23021E-05   -0.37815E-04  7792   0.198E-01    0.588E-02
DAV:  12    -0.729099707977E+03    0.13917E-04   -0.16258E-04  6912   0.143E-01    0.368E-02
DAV:  13    -0.729099693324E+03    0.14653E-04   -0.95077E-05  6560   0.155E-01    0.187E-02
DAV:  14    -0.729099696006E+03   -0.26811E-05   -0.74867E-05  6448   0.116E-01
   1 F= -.72909970E+03 E0= -.72909970E+03  d E =-.440450E-14
```

Transport needs the bands' slopes within a few kT of each edge, which a uniform mesh smooths over where a valley is narrow. So the levels were found on a 6×6×4 mesh, and its spacing was then halved at some of the places where a band bends sharply near an edge, the sharpest first. That gave 127 distinct k-points, 76 of them on the uniform mesh. 9 valence and 5 conduction bands come within 1.2 eV of the edges, and BoltzTraP2 fitted each by a Fourier series that reaches 97 Å in real space. The density, the levels and the fit took 19666 s on 16 CPUs (AMD EPYC).

These are the levels in eV that VASP returned at those k-points, beginning with the nearest to either edge. V1 is the highest valence level and C1 the lowest conduction level.

| k | V3 | V2 | V1 | C1 | C2 | C3 |
| --- | --- | --- | --- | --- | --- | --- |
| (0.5, 0, 0) | 4.1204 | 4.3499 | 4.6698 | 5.4378 | 6.1511 | 6.4491 |
| (0, 0, 0) | 4.1401 | 4.3424 | 4.7102 | 5.6364 | 6.1815 | 6.4968 |
| (0.083, 0, 0) | 4.1386 | 4.3439 | 4.7074 | 5.6147 | 6.1759 | 6.4935 |
| (0, 0.083, 0) | 4.1413 | 4.3298 | 4.7034 | 5.6526 | 6.1835 | 6.4949 |
| (0.083, −0.083, 0) | 4.1396 | 4.3318 | 4.7033 | 5.6581 | 6.1837 | 6.4765 |
| (0.417, 0, 0) | 4.1221 | 4.3503 | 4.6724 | 5.4456 | 6.1515 | 6.4509 |
| (0.167, 0, 0) | 4.1351 | 4.3473 | 4.6998 | 5.5643 | 6.1657 | 6.4797 |
| (0.083, −0.083, −0.125) | 4.1303 | 4.3480 | 4.6986 | 5.6878 | 6.2150 | 6.4937 |
| (0.083, 0.083, 0) | 4.1397 | 4.3308 | 4.6985 | 5.6092 | 6.1756 | 6.4988 |
| (0.167, −0.083, 0) | 4.1361 | 4.3360 | 4.6981 | 5.6186 | 6.1747 | 6.5037 |
| (0.083, 0.083, 0.125) | 4.1265 | 4.3527 | 4.6953 | 5.6363 | 6.1993 | 6.5334 |
| (0.5, 0.083, 0) | 4.1208 | 4.3395 | 4.6676 | 5.4568 | 6.1576 | 6.4680 |
| (0.167, 0.083, 0) | 4.1355 | 4.3336 | 4.6901 | 5.5554 | 6.1674 | 6.4847 |
| (0.25, 0, 0) | 4.1309 | 4.3500 | 4.6895 | 5.5108 | 6.1577 | 6.4656 |
| (0.25, −0.083, 0) | 4.1324 | 4.3400 | 4.6894 | 5.5585 | 6.1658 | 6.4928 |
| (0, 0, 0.125) | 4.1329 | 4.3478 | 4.6889 | 5.6889 | 6.2298 | 6.5060 |
| (0.417, 0.083, 0) | 4.1206 | 4.3382 | 4.6679 | 5.4604 | 6.1573 | 6.4687 |
| (0.083, 0, 0.125) | 4.1291 | 4.3521 | 4.6874 | 5.6620 | 6.2243 | 6.5066 |
| (0.25, −0.083, −0.125) | 4.1204 | 4.3512 | 4.6866 | 5.5930 | 6.1898 | 6.4915 |
| (0.083, 0, −0.125) | 4.1326 | 4.3460 | 4.6864 | 5.6669 | 6.2241 | 6.4909 |
| (0.167, −0.167, 0) | 4.1387 | 4.3030 | 4.6845 | 5.7135 | 6.1885 | 6.4395 |
| (0, 0.167, 0) | 4.1441 | 4.2954 | 4.6832 | 5.6976 | 6.1889 | 6.5010 |
| (0.167, 0, 0.125) | 4.1227 | 4.3569 | 4.6822 | 5.6035 | 6.2125 | 6.4963 |
| (0.25, 0.083, 0.125) | 4.1105 | 4.3579 | 4.6808 | 5.5345 | 6.1685 | 6.5084 |
| (0.25, 0.083, 0) | 4.1298 | 4.3361 | 4.6806 | 5.5097 | 6.1613 | 6.4741 |
| (0.167, 0, −0.125) | 4.1290 | 4.3466 | 4.6802 | 5.6134 | 6.2149 | 6.4653 |
| (0.25, 0.167, 0.125) | 4.1057 | 4.3356 | 4.6802 | 5.5691 | 6.1360 | 6.5304 |
| (0.333, −0.083, 0) | 4.1287 | 4.3418 | 4.6798 | 5.5048 | 6.1606 | 6.4798 |
| (0.5, 0, 0.125) | 4.1078 | 4.3533 | 4.6586 | 5.4683 | 6.1933 | 6.4331 |
| (0.333, 0, 0) | 4.1263 | 4.3509 | 4.6795 | 5.4697 | 6.1532 | 6.4560 |
| (0.417, −0.083, 0) | 4.1243 | 4.3412 | 4.6719 | 5.4704 | 6.1584 | 6.4711 |
| (0.333, −0.333, −0.25) | 4.0892 | 4.3187 | 4.6764 | 5.7917 | 6.1687 | 6.4289 |
| (0.333, 0.167, 0.125) | 4.0983 | 4.3362 | 4.6758 | 5.5481 | 6.1286 | 6.5116 |
| (0.417, 0, 0.125) | 4.1077 | 4.3566 | 4.6613 | 5.4729 | 6.1925 | 6.4515 |
| (0.25, 0, 0.125) | 4.1162 | 4.3597 | 4.6749 | 5.5426 | 6.2018 | 6.4817 |
| (0.167, −0.333, −0.25) | 4.1042 | 4.3114 | 4.6739 | 5.8303 | 6.2346 | 6.4521 |
| (0.333, 0.083, 0.125) | 4.1037 | 4.3572 | 4.6738 | 5.5032 | 6.1611 | 6.4916 |
| (0.333, 0.083, 0) | 4.1241 | 4.3374 | 4.6726 | 5.4781 | 6.1581 | 6.4700 |
| (0.5, 0.333, 0.25) | 4.0781 | 4.3241 | 4.6724 | 5.7401 | 6.0932 | 6.3744 |
| (0, 0.083, −0.125) | 4.1362 | 4.3241 | 4.6724 | 5.7187 | 6.2404 | 6.4809 |
| (0.25, 0, −0.125) | 4.1237 | 4.3482 | 4.6723 | 5.5561 | 6.2068 | 6.4392 |
| (0.417, −0.083, −0.125) | 4.1077 | 4.3530 | 4.6720 | 5.5039 | 6.1717 | 6.4396 |
| (0.333, −0.167, 0) | 4.1320 | 4.3121 | 4.6717 | 5.5829 | 6.1758 | 6.5241 |
| (0.25, 0.25, 0.125) | 4.1028 | 4.2987 | 4.6715 | 5.6386 | 6.1080 | 6.5384 |
| (0.5, 0.5, 0.25) | 4.0914 | 4.2643 | 4.6711 | 5.8027 | 6.1089 | 6.4259 |
| (0.167, −0.083, 0.125) | 4.1273 | 4.3354 | 4.6706 | 5.6691 | 6.2369 | 6.4864 |
| (0.167, 0.167, 0) | 4.1362 | 4.2992 | 4.6701 | 5.5883 | 6.1784 | 6.5103 |
| (0.333, 0.5, 0.25) | 4.0911 | 4.2656 | 4.6695 | 5.8885 | 6.0500 | 6.5056 |
| (0.417, 0.083, 0.125) | 4.1006 | 4.3554 | 4.6694 | 5.4875 | 6.1604 | 6.4670 |
| (0.333, 0, 0.125) | 4.1109 | 4.3593 | 4.6673 | 5.4973 | 6.1950 | 6.4669 |
| (0.417, 0, −0.125) | 4.1116 | 4.3510 | 4.6598 | 5.4811 | 6.1961 | 6.4199 |
| (0.333, 0.333, 0.25) | 4.0763 | 4.3254 | 4.6669 | 5.7842 | 6.0026 | 6.4199 |
| (0.333, 0.5, −0.25) | 4.0964 | 4.2551 | 4.6667 | 5.8793 | 6.0298 | 6.4544 |
| (0, 0.333, 0.25) | 4.1098 | 4.3124 | 4.6664 | 5.7677 | 6.2003 | 6.4913 |
| (0.333, 0, −0.125) | 4.1176 | 4.3496 | 4.6648 | 5.5105 | 6.2005 | 6.4221 |
| (0.167, −0.167, −0.25) | 4.1078 | 4.3701 | 4.6645 | 5.8086 | 6.2756 | 6.4816 |
| (0.25, 0.167, 0) | 4.1288 | 4.3026 | 4.6639 | 5.5503 | 6.1745 | 6.5037 |
| (0.167, 0.333, 0.25) | 4.0934 | 4.3207 | 4.6636 | 5.7626 | 6.0771 | 6.4537 |
| (0.167, 0.5, 0.25) | 4.1014 | 4.2583 | 4.6629 | 5.8822 | 6.0851 | 6.4566 |
| (0.5, 0.083, −0.125) | 4.1144 | 4.3356 | 4.6483 | 5.4857 | 6.2163 | 6.4411 |
| (0, 0.167, 0.25) | 4.1150 | 4.3729 | 4.6621 | 5.7835 | 6.2722 | 6.5395 |
| (0.167, 0.083, −0.125) | 4.1331 | 4.3230 | 4.6614 | 5.6095 | 6.2295 | 6.4373 |
| (0.5, 0.167, 0) | 4.1233 | 4.3109 | 4.6602 | 5.5121 | 6.1733 | 6.5069 |
| (0.333, 0.167, 0) | 4.1228 | 4.3056 | 4.6598 | 5.5252 | 6.1728 | 6.5022 |
| (0.333, −0.167, −0.25) | 4.0899 | 4.3716 | 4.6596 | 5.6947 | 6.2195 | 6.3344 |
| (0.333, −0.083, 0.125) | 4.1183 | 4.3417 | 4.6587 | 5.5344 | 6.2221 | 6.4586 |
| (0.417, 0.167, 0) | 4.1208 | 4.3083 | 4.6585 | 5.5113 | 6.1729 | 6.5035 |
| (0.167, 0.5, −0.25) | 4.1070 | 4.2446 | 4.6566 | 5.8452 | 6.1287 | 6.4669 |
| (0.333, −0.333, 0.25) | 4.0993 | 4.2643 | 4.6558 | 5.8571 | 6.1843 | 6.4394 |
| (0.167, 0.167, 0.25) | 4.0996 | 4.3779 | 4.6547 | 5.6822 | 6.2022 | 6.4794 |
| (0, 0.5, 0.25) | 4.1124 | 4.2466 | 4.6543 | 5.8028 | 6.1958 | 6.4300 |
| (0.417, 0.083, −0.125) | 4.1165 | 4.3314 | 4.6472 | 5.4944 | 6.2164 | 6.4282 |
| (0.167, −0.333, 0.25) | 4.1102 | 4.2546 | 4.6535 | 5.9800 | 6.1901 | 6.4424 |
| (0.5, 0.167, 0.25) | 4.0758 | 4.3727 | 4.6527 | 5.6230 | 6.1719 | 6.2884 |
| (0.5, 0.333, −0.25) | 4.0970 | 4.2639 | 4.6522 | 5.7661 | 6.1186 | 6.3809 |
| (0.333, 0.167, 0.25) | 4.0784 | 4.3765 | 4.6502 | 5.6279 | 6.1563 | 6.3650 |
| (0.333, 0.083, −0.125) | 4.1216 | 4.3280 | 4.6494 | 5.5187 | 6.2186 | 6.4166 |
| (0, 0.333, −0.25) | 4.1196 | 4.2433 | 4.6437 | 5.8660 | 6.2530 | 6.3844 |
| (0.333, 0.333, −0.25) | 4.1012 | 4.2527 | 4.6433 | 5.8049 | 6.0728 | 6.3772 |
| (0, 0, 0.25) | 4.1215 | 4.3652 | 4.6428 | 5.8277 | 6.3518 | 6.5039 |
| (0.333, 0.25, 0) | 4.1241 | 4.2638 | 4.6417 | 5.6031 | 6.1887 | 6.5071 |
| (0.25, 0.25, 0) | 4.1289 | 4.2588 | 4.6412 | 5.6237 | 6.1896 | 6.5156 |
| (0.167, 0, 0.25) | 4.1091 | 4.3741 | 4.6403 | 5.7111 | 6.3384 | 6.4995 |
| (0.167, −0.167, 0.25) | 4.1131 | 4.3144 | 4.6397 | 5.8675 | 6.3312 | 6.4402 |
| (0.167, 0, −0.25) | 4.1135 | 4.3601 | 4.6396 | 5.7431 | 6.3150 | 6.3993 |
| (0.333, −0.167, 0.25) | 4.1002 | 4.3232 | 4.6374 | 5.6870 | 6.3116 | 6.3945 |
| (0.167, 0.333, −0.25) | 4.1132 | 4.2415 | 4.6372 | 5.8142 | 6.1712 | 6.3624 |
| (0.417, 0.167, −0.125) | 4.1212 | 4.2990 | 4.6365 | 5.5424 | 6.2158 | 6.4656 |
| (0, 0.167, −0.25) | 4.1225 | 4.3018 | 4.6358 | 5.8742 | 6.3297 | 6.4123 |
| (0.333, 0.167, −0.125) | 4.1249 | 4.2935 | 4.6355 | 5.5622 | 6.2192 | 6.4411 |
| (0.333, 0, 0.25) | 4.0913 | 4.3740 | 4.6346 | 5.5833 | 6.3070 | 6.3845 |
| (0.333, 0, −0.25) | 4.0966 | 4.3606 | 4.6338 | 5.6170 | 6.2321 | 6.3396 |
| (0.5, 0.167, −0.25) | 4.0958 | 4.3181 | 4.6314 | 5.6162 | 6.2643 | 6.3224 |
| (0.5, 0, 0.25) | 4.0860 | 4.3656 | 4.6311 | 5.5562 | 6.2374 | 6.3246 |
| (0.333, −0.333, 0) | 4.1432 | 4.2266 | 4.6310 | 5.8199 | 6.1994 | 6.4197 |
| (0.167, 0.167, −0.25) | 4.1159 | 4.2985 | 4.6285 | 5.7432 | 6.2697 | 6.3579 |
| (0.167, −0.333, 0) | 4.1475 | 4.2125 | 4.6275 | 5.9500 | 6.1938 | 6.3138 |
| (0.333, 0.167, −0.25) | 4.1024 | 4.3060 | 4.6265 | 5.6549 | 6.2351 | 6.3135 |
| (0.5, 0.333, 0) | 4.1373 | 4.2303 | 4.6263 | 5.7010 | 6.1954 | 6.5297 |
| (0.333, 0.25, −0.125) | 4.1280 | 4.2542 | 4.6245 | 5.6355 | 6.1869 | 6.4840 |
| (0.333, 0.333, 0) | 4.1298 | 4.2228 | 4.6202 | 5.7021 | 6.1970 | 6.4973 |
| (0, 0.333, 0) | 4.1503 | 4.2030 | 4.6143 | 5.8291 | 6.1995 | 6.4935 |
| (0.167, 0.333, 0) | 4.1385 | 4.2094 | 4.6119 | 5.7415 | 6.1998 | 6.5199 |
| (0.5, 0.333, 0.5) | 4.0564 | 4.3885 | 4.6113 | 5.9935 | 6.0181 | 6.2761 |
| (0.333, −0.333, 0.5) | 4.0664 | 4.3915 | 4.6092 | 6.0515 | 6.0852 | 6.3556 |
| (0.333, 0.333, 0.5) | 4.0647 | 4.3847 | 4.6082 | 6.0348 | 6.0676 | 6.1893 |
| (0.5, 0.5, 0.5) | 4.0508 | 4.3899 | 4.6050 | 6.0143 | 6.0467 | 6.2909 |
| (0.167, −0.333, 0.5) | 4.0863 | 4.3924 | 4.6039 | 6.0733 | 6.2099 | 6.3938 |
| (0.5, 0.167, 0.5) | 4.0670 | 4.3884 | 4.6037 | 5.8974 | 5.9262 | 6.3576 |
| (0.167, 0.333, 0.5) | 4.0850 | 4.3843 | 4.6030 | 5.9908 | 6.0833 | 6.2906 |
| (0.333, −0.167, 0.5) | 4.0776 | 4.3939 | 4.6027 | 5.9592 | 6.0363 | 6.4117 |
| (0.333, 0.5, 0.5) | 4.0606 | 4.3908 | 4.6019 | 6.0840 | 6.1216 | 6.2330 |
| (0.333, 0.167, 0.5) | 4.0750 | 4.3840 | 4.6010 | 5.9055 | 5.9686 | 6.3506 |
| (0, 0.333, 0.5) | 4.0966 | 4.3893 | 4.6009 | 5.9993 | 6.1236 | 6.4132 |
| (0.5, 0.5, 0) | 4.1497 | 4.1894 | 4.5996 | 5.8376 | 6.2025 | 6.5309 |
| (0.167, −0.167, 0.5) | 4.0971 | 4.3949 | 4.5983 | 6.1614 | 6.1717 | 6.4818 |
| (0.167, 0.167, 0.5) | 4.0944 | 4.3860 | 4.5977 | 5.9701 | 6.0918 | 6.4115 |
| (0, 0.167, 0.5) | 4.1061 | 4.3916 | 4.5962 | 6.1052 | 6.2251 | 6.4873 |
| (0.333, 0.5, 0) | 4.1468 | 4.1832 | 4.5961 | 5.8958 | 6.2060 | 6.4039 |
| (0.167, 0.5, 0.5) | 4.0824 | 4.3929 | 4.5947 | 6.0316 | 6.1143 | 6.2978 |
| (0, 0.5, 0.5) | 4.0944 | 4.3942 | 4.5905 | 5.9775 | 6.0525 | 6.3936 |
| (0.5, 0, 0.5) | 4.0689 | 4.3911 | 4.5896 | 5.8520 | 5.8678 | 6.4976 |
| (0.333, 0, 0.5) | 4.0791 | 4.3944 | 4.5878 | 5.8752 | 5.9655 | 6.5168 |
| (0.167, 0, 0.5) | 4.1001 | 4.3992 | 4.5832 | 6.0309 | 6.1439 | 6.5594 |
| (0.167, 0.5, 0) | 4.1476 | 4.1674 | 4.5808 | 5.9290 | 6.1976 | 6.4315 |
| (0, 0, 0.5) | 4.1111 | 4.4009 | 4.5804 | 6.2050 | 6.2430 | 6.5851 |
| (0, 0.5, 0) | 4.1523 | 4.1573 | 4.5688 | 5.9033 | 6.1969 | 6.4942 |

BoltzTraP2 returned 4.7102 eV for the valence band's top and 5.4379 eV for the conduction band's bottom. Their difference is a gap of 0.728 eV, against 0.752 eV in the run that relaxed the cell, which had rVV10 and other settings. A semilocal gap is too narrow, and a hybrid functional widens it by mixing in exact exchange. In separate runs in our DFT code, the dielectric-dependent hybrid of r²SCAN made this state's gap 0.778 eV wider than r²SCAN did, so for transport the two sides were moved that much further apart. That matters only for carriers that heat excites across it, and leaves the masses as they are.

A series can swing between its points, so 36 further k-points beside the edges were calculated and kept out of the fit:

| k | V1 calculated | V1 fitted | C1 calculated | C1 fitted |
| --- | --- | --- | --- | --- |
| (−0.012, −0.007, 0.007) | 4.7099 | 4.7099 | 5.6360 | 5.6360 |
| (−0.009, 0.019, −0.039) | 4.7063 | 4.7062 | 5.6446 | 5.6451 |
| (0.032, −0.047, −0.024) | 4.7094 | 4.7094 | 5.6441 | 5.6445 |
| (0.059, 0.038, −0.102) | 4.6867 | 4.6863 | 5.6620 | 5.6628 |
| (−0.012, 0.159, 0.007) | 4.6878 | 4.6873 | 5.6977 | 5.6978 |
| (−0.009, 0.185, −0.039) | 4.6673 | 4.6706 | 5.7311 | 5.7326 |
| (0.032, 0.12, −0.024) | 4.6891 | 4.6900 | 5.6588 | 5.6582 |
| (0.059, 0.205, −0.102) | 4.6426 | 4.6505 | 5.7213 | 5.7208 |
| (0.155, −0.007, 0.007) | 4.7013 | 4.7013 | 5.5751 | 5.5753 |
| (0.158, 0.019, −0.039) | 4.6959 | 4.6958 | 5.5707 | 5.5707 |
| (0.199, −0.047, −0.024) | 4.6978 | 4.6978 | 5.5685 | 5.5685 |
| (0.226, 0.038, −0.102) | 4.6722 | 4.6719 | 5.5524 | 5.5527 |
| (0.155, −0.174, 0.007) | 4.6815 | 4.6821 | 5.7313 | 5.7317 |
| (0.158, −0.148, −0.039) | 4.6962 | 4.6940 | 5.6881 | 5.6878 |
| (0.199, −0.214, −0.024) | 4.6769 | 4.6742 | 5.7555 | 5.7580 |
| (0.226, −0.129, −0.102) | 4.6954 | 4.6925 | 5.6356 | 5.6345 |
| (0.322, −0.007, 0.007) | 4.6811 | 4.6811 | 5.4757 | 5.4758 |
| (0.325, 0.019, −0.039) | 4.6763 | 4.6762 | 5.4767 | 5.4768 |
| (0.365, −0.047, −0.024) | 4.6781 | 4.6781 | 5.4725 | 5.4726 |
| (0.392, 0.038, −0.102) | 4.6589 | 4.6588 | 5.4775 | 5.4783 |
| (0.322, 0.159, 0.007) | 4.6632 | 4.6632 | 5.5223 | 5.5224 |
| (0.325, 0.185, −0.039) | 4.6472 | 4.6470 | 5.5476 | 5.5479 |
| (0.365, 0.12, −0.024) | 4.6616 | 4.6615 | 5.4890 | 5.4891 |
| (0.392, 0.205, −0.102) | 4.6336 | 4.6335 | 5.5686 | 5.5693 |
| (0.488, −0.007, 0.007) | 4.6698 | 4.6698 | 5.4382 | 5.4383 |
| (0.491, 0.019, −0.039) | 4.6675 | 4.6674 | 5.4419 | 5.4425 |
| (−0.468, −0.047, −0.024) | 4.6703 | 4.6703 | 5.4451 | 5.4452 |
| (−0.441, 0.038, −0.102) | 4.6599 | 4.6598 | 5.4653 | 5.4661 |
| (0.488, −0.007, 0.257) | 4.6289 | 4.6287 | 5.5614 | 5.5633 |
| (0.491, 0.019, 0.211) | 4.6430 | 4.6430 | 5.5235 | 5.5188 |
| (−0.468, −0.047, 0.226) | 4.6328 | 4.6327 | 5.5430 | 5.5400 |
| (−0.441, 0.038, 0.148) | 4.6606 | 4.6608 | 5.4938 | 5.4925 |
| (0.488, 0.159, 0.007) | 4.6620 | 4.6618 | 5.5049 | 5.5049 |
| (0.491, 0.185, −0.039) | 4.6494 | 4.6511 | 5.5308 | 5.5304 |
| (−0.468, 0.12, −0.024) | 4.6626 | 4.6631 | 5.4814 | 5.4817 |
| (−0.441, 0.205, −0.102) | 4.6411 | 4.6469 | 5.5804 | 5.5736 |

Over all the bands, weighted by how near each level is to its edge, the root mean square miss is 1.6 meV. The series doesn't overshoot the calculated edges.

### Valleys and band edges

A valley is a minimum of a band's distance from the gap. Minima with a barrier of under 15 meV between them count as one valley, which is placed at a point of symmetry if it holds one, and its depth is that of its lowest point. These lie within 0.3 eV of their edge. Copies are those that symmetry makes, less any that are joined in that way, and more copies or bands hold more carriers at the same energy.

| Carriers | k | Depth (eV) | Copies | Bands |
| --- | --- | --- | --- | --- |
| holes | (0, 0, 0) | 0.000 | 1 | 1 |
| electrons | (0.5, 0, 0) | 0.000 | 1 | 1 |

The highest valence band is 0.14 eV wide among the calculated points, and the lowest conduction band 0.77 eV.

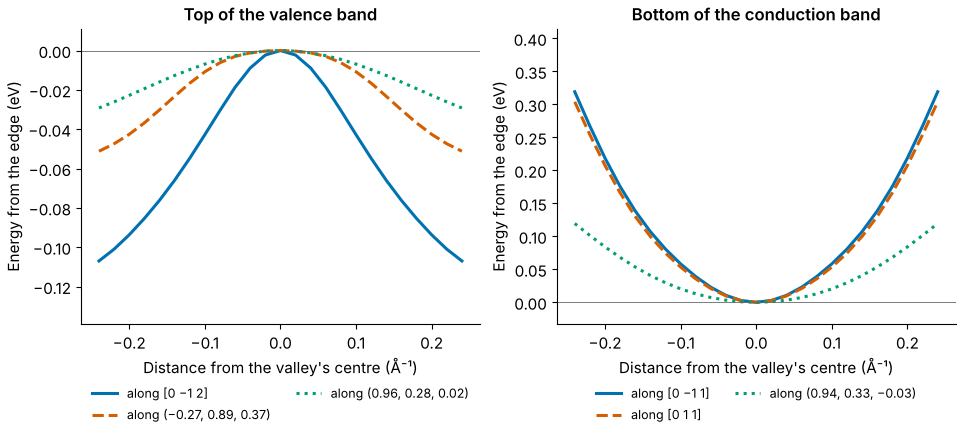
The interpolated bands of Na2Li3In2Cu3Ag2Sn4S2O12 (S8) near each edge, in r²SCAN, along the three principal axes of that side's conductivity. Thick lines are the band at the edge, and thin ones any of the next three that come into view. The two panels have their own scales.

The band at the holes' edge, in eV from that edge, through k = (0, 0, 0):

| Distance (Å⁻¹) | Along [0 −1 2] | Along (−0.27, 0.89, 0.37) | Along (0.96, 0.28, 0.02) |
| --- | --- | --- | --- |
| −0.24 | −0.1070 | −0.0512 | −0.0292 |
| −0.22 | −0.1010 | −0.0474 | −0.0261 |
| −0.20 | −0.0937 | −0.0426 | −0.0228 |
| −0.18 | −0.0854 | −0.0368 | −0.0194 |
| −0.16 | −0.0762 | −0.0302 | −0.0160 |
| −0.14 | −0.0660 | −0.0233 | −0.0127 |
| −0.12 | −0.0548 | −0.0166 | −0.0097 |
| −0.10 | −0.0428 | −0.0108 | −0.0069 |
| −0.08 | −0.0305 | −0.0062 | −0.0045 |
| −0.06 | −0.0187 | −0.0030 | −0.0026 |
| −0.04 | −0.0089 | −0.0012 | −0.0012 |
| −0.02 | −0.0023 | −0.0003 | −0.0003 |
| 0.00 | 0.0000 | 0.0000 | 0.0000 |
| 0.02 | −0.0023 | −0.0003 | −0.0003 |
| 0.04 | −0.0089 | −0.0012 | −0.0012 |
| 0.06 | −0.0187 | −0.0030 | −0.0026 |
| 0.08 | −0.0305 | −0.0062 | −0.0045 |
| 0.10 | −0.0428 | −0.0108 | −0.0069 |
| 0.12 | −0.0548 | −0.0166 | −0.0097 |
| 0.14 | −0.0660 | −0.0233 | −0.0127 |
| 0.16 | −0.0762 | −0.0302 | −0.0160 |
| 0.18 | −0.0854 | −0.0368 | −0.0194 |
| 0.20 | −0.0937 | −0.0426 | −0.0228 |
| 0.22 | −0.1010 | −0.0474 | −0.0261 |
| 0.24 | −0.1070 | −0.0512 | −0.0292 |

Its rise is its mean move away from the gap at ±0.04 Å⁻¹, and a parabola has m/mₑ = 3.81 eV Å² × k² over that rise. These masses are the fitted series' at this one point, and the next section's average over all the warm carriers. A rise that is smaller than the fit's miss of 1.6 meV gives only a rough one.

| Along | Rise (meV) | Mass (mₑ) |
| --- | --- | --- |
| [0 −1 2] | 8.90 | 0.68 |
| (−0.27, 0.89, 0.37) | 1.20 | 5.1 |
| (0.96, 0.28, 0.02) | 1.20 | 5.1 |

The band at the electrons' edge, in eV from that edge, through k = (0.5, 0, 0):

| Distance (Å⁻¹) | Along [0 −1 1] | Along [0 1 1] | Along (0.94, 0.33, −0.03) |
| --- | --- | --- | --- |
| −0.24 | 0.3190 | 0.3038 | 0.1193 |
| −0.22 | 0.2671 | 0.2539 | 0.1012 |
| −0.20 | 0.2186 | 0.2074 | 0.0839 |
| −0.18 | 0.1754 | 0.1658 | 0.0679 |
| −0.16 | 0.1383 | 0.1299 | 0.0534 |
| −0.14 | 0.1070 | 0.0997 | 0.0405 |
| −0.12 | 0.0806 | 0.0744 | 0.0295 |
| −0.10 | 0.0581 | 0.0532 | 0.0202 |
| −0.08 | 0.0389 | 0.0354 | 0.0128 |
| −0.06 | 0.0227 | 0.0207 | 0.0071 |
| −0.04 | 0.0104 | 0.0095 | 0.0031 |
| −0.02 | 0.0026 | 0.0024 | 0.0007 |
| 0.00 | −0.0001 | −0.0001 | −0.0001 |
| 0.02 | 0.0026 | 0.0024 | 0.0007 |
| 0.04 | 0.0104 | 0.0095 | 0.0031 |
| 0.06 | 0.0227 | 0.0207 | 0.0071 |
| 0.08 | 0.0389 | 0.0354 | 0.0128 |
| 0.10 | 0.0581 | 0.0532 | 0.0202 |
| 0.12 | 0.0806 | 0.0744 | 0.0295 |
| 0.14 | 0.1070 | 0.0997 | 0.0405 |
| 0.16 | 0.1383 | 0.1299 | 0.0534 |
| 0.18 | 0.1754 | 0.1658 | 0.0679 |
| 0.20 | 0.2186 | 0.2074 | 0.0839 |
| 0.22 | 0.2671 | 0.2539 | 0.1012 |
| 0.24 | 0.3190 | 0.3038 | 0.1193 |

Its rises and masses are found in the same way.

| Along | Rise (meV) | Mass (mₑ) |
| --- | --- | --- |
| [0 −1 1] | 10.50 | 0.58 |
| [0 1 1] | 9.60 | 0.63 |
| (0.94, 0.33, −0.03) | 3.20 | 1.9 |

### Effective masses

The mass that counts for conduction averages over every valley and band that the carriers occupy. With one time τ between collisions, σ = ne²τ/m, so the calculated σ/τ and n give the tensor 1/m without any knowledge of τ.

For holes at 300 K, BoltzTraP2 returned these densities and conductivities, with σ/τ in 10¹⁶ S/(m s):

| Fermi level into the band (eV) | Holes per cm³ | xx | xy | xz | yy | yz | zz |
| --- | --- | --- | --- | --- | --- | --- | --- |
| −0.260 | 1.02×10¹⁶ | 0.0011 | −0.0012 | 0.0013 | 0.0054 | −0.0055 | 0.0176 |
| −0.240 | 2.22×10¹⁶ | 0.0023 | −0.0027 | 0.0027 | 0.0116 | −0.0118 | 0.0381 |
| −0.220 | 4.81×10¹⁶ | 0.0051 | −0.0059 | 0.0059 | 0.0252 | −0.0257 | 0.0826 |
| −0.200 | 1.04×10¹⁷ | 0.0110 | −0.0127 | 0.0129 | 0.0545 | −0.0557 | 0.1791 |
| −0.180 | 2.26×10¹⁷ | 0.0237 | −0.0275 | 0.0279 | 0.1181 | −0.1206 | 0.3881 |
| −0.160 | 4.90×10¹⁷ | 0.0514 | −0.0596 | 0.0605 | 0.2560 | −0.2613 | 0.8410 |
| −0.140 | 1.06×10¹⁸ | 0.1113 | −0.1292 | 0.1310 | 0.5542 | −0.5658 | 1.8215 |
| −0.120 | 2.30×10¹⁸ | 0.2405 | −0.2794 | 0.2831 | 1.1984 | −1.2235 | 3.9412 |
| −0.100 | 4.97×10¹⁸ | 0.5181 | −0.6027 | 0.6102 | 2.5840 | −2.6385 | 8.5101 |
| −0.080 | 1.07×10¹⁹ | 1.1076 | −1.2931 | 1.3068 | 5.5385 | −5.6570 | 18.2939 |
| −0.060 | 2.29×10¹⁹ | 2.3322 | −2.7428 | 2.7606 | 11.7230 | −11.9810 | 38.9617 |
| −0.040 | 4.84×10¹⁹ | 4.7627 | −5.6846 | 5.6725 | 24.1939 | −24.7514 | 81.4266 |
| −0.020 | 9.95×10¹⁹ | 9.1901 | −11.2763 | 11.0532 | 47.6101 | −48.7688 | 164.1490 |

Between those rows, the 1.0×10¹⁷ holes per cm³ of a net doping of 10¹⁷ have this σ/τ, in the same unit:

```
    0.010496    -0.012174     0.012346
   -0.012174     0.052240    -0.053329
    0.012346    -0.053329     0.171616
```

Dividing by ne²/mₑ = 0.2818, also in that unit, gives 1/m in 1/mₑ:

```
    0.03725    -0.04320     0.04381
   -0.04320     0.18538    -0.18925
    0.04381    -0.18925     0.60901
```

Its principal masses are 1.5 along [0 −1 2], 8.3 along (−0.27, 0.89, 0.37) and over 30 along (0.96, 0.28, 0.02). The conductivity mass of grains side by side is their harmonic mean, 3.61 mₑ. The Fermi level lies 0.201 eV from the edge, inside the gap, where one parabolic band of free electrons would hold 1.05×10¹⁶ per cm³. The density-of-states mass is therefore (1.00×10¹⁷/1.05×10¹⁶)^(2/3) = 4.49 mₑ.

With four different tenths of the k-points left out of the fit, though never the two at the edges, the conductivity mass is 3.694, 3.770, 3.640 and 3.633. Its largest change, 0.16 mₑ, is taken as the error from the sampling.

For electrons at 300 K, BoltzTraP2 returned these densities and conductivities, with σ/τ in 10¹⁶ S/(m s):

| Fermi level into the band (eV) | Electrons per cm³ | xx | xy | xz | yy | yz | zz |
| --- | --- | --- | --- | --- | --- | --- | --- |
| −0.196 | 1.16×10¹⁶ | 0.0221 | −0.0092 | 0.0015 | 0.0444 | −0.0014 | 0.0476 |
| −0.176 | 2.51×10¹⁶ | 0.0478 | −0.0199 | 0.0033 | 0.0962 | −0.0031 | 0.1031 |
| −0.156 | 5.43×10¹⁶ | 0.1036 | −0.0431 | 0.0071 | 0.2085 | −0.0066 | 0.2234 |
| −0.136 | 1.18×10¹⁷ | 0.2244 | −0.0934 | 0.0154 | 0.4516 | −0.0143 | 0.4837 |
| −0.116 | 2.54×10¹⁷ | 0.4853 | −0.2020 | 0.0333 | 0.9767 | −0.0310 | 1.0463 |
| −0.096 | 5.49×10¹⁷ | 1.0472 | −0.4356 | 0.0718 | 2.1073 | −0.0669 | 2.2575 |
| −0.076 | 1.18×10¹⁸ | 2.2479 | −0.9337 | 0.1540 | 4.5228 | −0.1438 | 4.8453 |
| −0.056 | 2.50×10¹⁸ | 4.7733 | −1.9771 | 0.3266 | 9.6014 | −0.3062 | 10.2871 |
| −0.036 | 5.21×10¹⁸ | 9.9226 | −4.0864 | 0.6771 | 19.9483 | −0.6401 | 21.3799 |
| −0.016 | 1.04×10¹⁹ | 19.8480 | −8.0864 | 1.3469 | 39.8634 | −1.2962 | 42.7712 |
| +0.004 | 1.97×10¹⁹ | 37.3708 | −14.9524 | 2.5082 | 74.9427 | −2.5032 | 80.6711 |
| +0.024 | 3.43×10¹⁹ | 65.0028 | −25.3338 | 4.2797 | 130.1160 | −4.5633 | 141.1750 |
| +0.044 | 5.51×10¹⁹ | 103.7570 | −39.1439 | 6.6389 | 207.3970 | −7.8444 | 228.4840 |
| +0.064 | 8.18×10¹⁹ | 152.8690 | −55.7116 | 9.4262 | 305.5990 | −12.7871 | 344.7240 |

Between those rows, the 1.0×10¹⁷ electrons per cm³ of a net doping of 10¹⁷ have this σ/τ, in the same unit:

```
    0.1907    -0.0794     0.0131
   -0.0794     0.3839    -0.0122
    0.0131    -0.0122     0.4112
```

Dividing by ne²/mₑ = 0.2818, also in that unit, gives 1/m in 1/mₑ:

```
    0.677    -0.282     0.046
   -0.282     1.362    -0.043
    0.046    -0.043     1.459
```

Its principal masses are 0.66 along [0 −1 1], 0.71 along [0 1 1] and 1.7 along (0.94, 0.34, −0.03). The conductivity mass of grains side by side is their harmonic mean, 0.858 mₑ. The Fermi level lies 0.140 eV from the edge, inside the gap, where one parabolic band of free electrons would hold 1.12×10¹⁷ per cm³. The density-of-states mass is therefore (1.00×10¹⁷/1.12×10¹⁷)^(2/3) = 0.927 mₑ.

With four different tenths of the k-points left out of the fit, though never the two at the edges, the conductivity mass is 0.8599, 0.8548, 0.8544 and 0.8301. Its largest change, 0.027 mₑ, is taken as the error from the sampling. BoltzTraP2's four fits and sums, for both carriers, took 7 s on 4 CPUs (AMD EPYC).

Hotter carriers reach further from the edge, where a band is no longer a parabola and other valleys begin:

| Carriers | T (K) | Lightest | Middle | Heaviest | Conductivity mass | Density-of-states mass |
| --- | --- | --- | --- | --- | --- | --- |
| holes | 300 | 1.46 | 8.33 | over 30 | 3.61 | 4.49 |
| holes | 600 | 2.62 | 14.5 | over 30 | 6.51 | 4.41 |
| holes | 900 | 3.79 | 20.2 | over 30 | 9.39 | 3.88 |
| electrons | 300 | 0.659 | 0.712 | 1.74 | 0.858 | 0.927 |
| electrons | 600 | 0.638 | 0.760 | 1.82 | 0.874 | 0.944 |
| electrons | 900 | 0.635 | 0.867 | 2.04 | 0.933 | 0.964 |

### The undoped crystal

A band holds carriers as N = 2(m kT/2πħ²)^(3/2) levels at its edge would, with m the density-of-states mass above. Heat then excites nᵢ = √(N_c N_v) exp(−E_g/2kT) of each kind. The gap is 0.728 + 0.778 = 1.506 eV, with the correction from the dielectric-dependent hybrid of r²SCAN, and is kept at its value for atoms at rest. Hybrids differ in how much exact exchange they mix in, and so in the gap. In the calculation of this polymorph's optics, HSE06 widens it by 1.212 − 0.752 = 0.460 eV. That would multiply nᵢ at 300 K by exp((0.778 − 0.460) eV/2kT), which is about 470, and shows how uncertain nᵢ is.

| T (K) | N_c (per cm³) | N_v (per cm³) | E_g/2kT | nᵢ (per cm³) | Fermi level above the valence top (eV) |
| --- | --- | --- | --- | --- | --- |
| 300 | 2.24×10¹⁹ | 2.39×10²⁰ | 29.12 | 1.65×10⁷ | 0.783 |
| 600 | 6.51×10¹⁹ | 6.58×10²⁰ | 14.56 | 9.83×10¹³ | 0.813 |
| 900 | 1.23×10²⁰ | 9.97×10²⁰ | 9.71 | 2.13×10¹⁶ | 0.834 |

### The Hall effect

With one kind of carrier alone, a Hall measurement gives n/r in place of the carriers' density n. With one time between collisions, the factor r is 1 for a single parabolic band, and departs from it where bands are warped or where light and heavy carriers conduct together. The sums were taken on a mesh of 63×55×45. For each carrier, S is the sum of v²(−∂f/∂E) along an axis, in 1/mₑ, and A is that of the slopes times the band's curvature in the plane of two axes, in 1/mₑ². For a field along axis 3, r₃ = A₁₂/(S₁S₂), and likewise for the others. None is given where the carriers would have to move along an axis with a mass over 3, since they would hop. A time that changes with energy would raise r. The fit and these sums took 5 s on 16 CPUs (AMD EPYC).

For electrons, axes 1, 2 and 3 lie along [0 −1 1], [0 1 1] and (0.94, 0.34, −0.03).

| T (K) | Per cm³ | S₁ | S₂ | S₃ | A₂₃ | A₁₃ | A₁₂ | r₁ | r₂ | r₃ |
| --- | --- | --- | --- | --- | --- | --- | --- | --- | --- | --- |
| 300 | 10¹⁷ | 1.518 | 1.405 | 0.5748 | 0.8018 | 0.8435 | 2.129 | 0.99 | 0.97 | 1.00 |
| 300 | 10¹⁹ | 1.513 | 1.399 | 0.5773 | 0.8019 | 0.8420 | 2.110 | 0.99 | 0.96 | 1.00 |
| 300 | 10²⁰ | 1.519 | 1.385 | 0.5836 | 0.8028 | 0.8338 | 2.079 | 0.99 | 0.94 | 0.99 |
| 600 | 10¹⁷ | 1.521 | 1.362 | 0.5508 | 0.7422 | 0.7571 | 2.016 | 0.99 | 0.90 | 0.98 |
| 600 | 10¹⁹ | 1.521 | 1.360 | 0.5494 | 0.7390 | 0.7525 | 2.010 | 0.99 | 0.90 | 0.98 |
| 600 | 10²⁰ | 1.526 | 1.340 | 0.5319 | 0.7025 | 0.7022 | 1.959 | 0.99 | 0.87 | 0.97 |
| 900 | 10¹⁷ | 1.459 | 1.265 | 0.4922 | 0.6123 | 0.5880 | 1.748 | 0.98 | 0.82 | 0.97 |
| 900 | 10¹⁹ | 1.457 | 1.262 | 0.4900 | 0.6076 | 0.5818 | 1.739 | 0.98 | 0.82 | 0.96 |
| 900 | 10²⁰ | 1.439 | 1.229 | 0.4692 | 0.5620 | 0.5221 | 1.650 | 0.97 | 0.78 | 0.96 |

### Limits

A mass's error bar is its largest change when a tenth of the k-points is left out of the fit. That covers the sampling alone, and not the functional or the model. Spin–orbit coupling is left out of S8, though heavy elements make up much of a band edge in the run that relaxed the cell, so that side's mass is uncertain. No Boltzmann mobility is given for holes. The holes' conductivity mass is over 3 electron masses, so they would go only about an atomic spacing between collisions, and band transport doesn't describe them. No Boltzmann mobility is given for electrons. It would need the static permittivity and the elastic constants of this cell from DFT. Whether the crystal can be doped is a question for its defects.
